# Simulated properties of Co3Mo5F26, polymorph F2

The nominal charges in Co3Mo5F26 are Co +2, Mo +4 and F -1. A structure search gave the polymorphs and their orderings their names. “The learned potential” is the interatomic potential of that search. Our DFT code, like VASP, is a plane-wave DFT code. r²SCAN+EpsX is a hybrid whose share of exact exchange is set by the crystal's calculated ε∞. These logs supplement a report on the compound, whose other calculations supply the inputs that aren't derived here.

F2-1, one ordering of polymorph F2, as relaxed in r²SCAN+rVV10 with no U, in fractional coordinates:
P1; a 7.516, b 7.517, c 7.622, α 89.4, β 89.1, γ 84.6
Co 0.549 0.958 0.878
Co 0.065 0.880 0.397
Co 0.984 0.394 0.920
Mo 0.467 0.476 0.401
Mo 0.063 0.876 0.894
Mo 0.557 0.967 0.378
Mo 0.466 0.472 0.896
Mo 0.979 0.390 0.418
F 0.243 0.358 0.343
F 0.995 0.142 0.483
F 0.037 0.448 0.654
F 0.802 0.936 0.940
F 0.919 0.331 0.181
F 0.951 0.638 0.350
F 0.127 0.912 0.145
F 0.805 0.953 0.311
F 0.522 0.213 0.943
F 0.498 0.906 0.143
F 0.011 0.140 0.861
F 0.513 0.546 0.148
F 0.000 0.832 0.644
F 0.241 0.379 0.986
F 0.566 0.699 0.823
F 0.608 0.025 0.616
F 0.966 0.650 0.978
F 0.728 0.416 0.862
F 0.293 0.973 0.823
F 0.717 0.404 0.491
F 0.257 0.662 0.849
F 0.545 0.230 0.304
F 0.276 0.663 0.424
F 0.589 0.703 0.448
F 0.307 0.996 0.436
F 0.414 0.396 0.648
Co has 6 or 7 F at 1.95–2.18 Å; Mo has 6 or 7 F at 1.91–2.10 Å.
By those neighbours, no two Co share an anion; the Mo polyhedra share corners with one another and form a three-dimensional network. All the bonds between cations and anions together form a three-dimensional network.

A calculation below may use another cell or other axes, or relax the structure again.

## Magnetism of Co3Mo5F26, polymorph F2

These runs look for the magnetic ground state. They fix a Hubbard U, try several fillings of the open shells, and go on to compare spin orders where there are any to compare.

Starting structure, polymorph F2 (state F2-1), as r²SCAN+rVV10 relaxed it
atoms  volume (Å³ an atom)
34     12.607

Our DFT code, linear response in r²SCAN+U, polymorph F2, in a first state, with U in = Co 4.0 eV, Mo 4.0 eV, cell repeated 1×1×1
Crystal: 34 atoms, lattice volume = 428.645 Å³
Co (atom 26 and its equivalents): n₀ = 7.1404, χ₀ = -0.0365 eV⁻¹, χ = -0.0315 eV⁻¹, U = 4.331 eV
Co (atom 27 and its equivalents): n₀ = 7.1286, χ₀ = -0.0321 eV⁻¹, χ = -0.0284 eV⁻¹, U = 4.054 eV
Co (atom 28 and its equivalents): n₀ = 7.1400, χ₀ = -0.0363 eV⁻¹, χ = -0.0314 eV⁻¹, U = 4.298 eV
Mo (atom 29 and its equivalents): n₀ = 3.6682, χ₀ = -0.2344 eV⁻¹, χ = -0.1400 eV⁻¹, U = 2.874 eV
Mo (atom 30 and its equivalents): n₀ = 3.6474, χ₀ = -0.2329 eV⁻¹, χ = -0.1413 eV⁻¹, U = 2.779 eV
Mo (atom 31 and its equivalents): n₀ = 3.6923, χ₀ = -0.2403 eV⁻¹, χ = -0.1425 eV⁻¹, U = 2.853 eV
Mo (atom 32 and its equivalents): n₀ = 3.6690, χ₀ = -0.2346 eV⁻¹, χ = -0.1404 eV⁻¹, U = 2.854 eV
Mo (atom 33 and its equivalents): n₀ = 3.6937, χ₀ = -0.2404 eV⁻¹, χ = -0.1425 eV⁻¹, U = 2.853 eV

Our DFT code, linear response in r²SCAN+U, polymorph F2, in the lowest state of the search below, with U in = Co 4.23 eV, Mo 2.84 eV, cell repeated 1×1×1
Crystal: 34 atoms, lattice volume = 428.645 Å³
Co (atom 26 and its equivalents): n₀ = 7.1377, χ₀ = -0.0355 eV⁻¹, χ = -0.0307 eV⁻¹, U = 4.333 eV
Co (atom 27 and its equivalents): n₀ = 7.1260, χ₀ = -0.0315 eV⁻¹, χ = -0.0279 eV⁻¹, U = 4.059 eV
Co (atom 28 and its equivalents): n₀ = 7.1372, χ₀ = -0.0352 eV⁻¹, χ = -0.0306 eV⁻¹, U = 4.294 eV
Mo (atom 29 and its equivalents): n₀ = 3.7108, χ₀ = -0.2449 eV⁻¹, χ = -0.1436 eV⁻¹, U = 2.879 eV
Mo (atom 30 and its equivalents): n₀ = 3.6884, χ₀ = -0.2418 eV⁻¹, χ = -0.1449 eV⁻¹, U = 2.761 eV
Mo (atom 31 and its equivalents): n₀ = 3.7323, χ₀ = -0.2501 eV⁻¹, χ = -0.1460 eV⁻¹, U = 2.851 eV
Mo (atom 32 and its equivalents): n₀ = 3.7093, χ₀ = -0.2434 eV⁻¹, χ = -0.1439 eV⁻¹, U = 2.836 eV
Mo (atom 33 and its equivalents): n₀ = 3.7336, χ₀ = -0.2503 eV⁻¹, χ = -0.1460 eV⁻¹, U = 2.851 eV

U by element, polymorph F2. The U used comes from the state before the last search, as the mean over that element's sites, and the last column is how far it moves when recalculated in that search's lowest state
element  U used (eV)  from             change (eV)
Co       4.23         linear response  0.0
Mo       2.84         linear response  0.0

Occupation-matrix control in r²SCAN+U, polymorph F2, Co with 7 electrons: 12 of 12 starts converged (the shell has 10 high-spin fillings), and the lowest 10 are listed
start                            above lowest (eV an ion)  gap (eV)  moments (μB)
↑ z2 xz yz x2-y2 xy, ↓ xz x2-y2  0.0000                    1.59      Co |m| 2.62 to 2.65 Mo |m| 1.08 to 1.19
↑ z2 xz yz x2-y2 xy, ↓ z2 xz     0.0000                    1.59      Co |m| 2.62 to 2.65 Mo |m| 1.08 to 1.19
↑ z2 xz yz x2-y2 xy, ↓ z2 x2-y2  0.0028                    1.60      Co |m| 2.62 to 2.65 Mo |m| 1.08 to 1.19
↑ z2 xz yz x2-y2 xy, ↓ x2-y2 xy  0.0056                    1.61      Co |m| 2.62 to 2.65 Mo |m| 1.08 to 1.19
↑ z2 xz yz x2-y2 xy, ↓ xz yz     0.1531                    1.60      Co |m| 2.62 to 2.65 Mo |m| 1.08 to 1.19
↑ z2 xz yz x2-y2 xy, ↓ xz xy     0.3104                    1.67      Co |m| 2.62 to 2.64 Mo |m| 1.08 to 1.19
↑ z2 xz yz x2-y2 xy, ↓ yz xy     0.3347                    1.42      Co |m| 2.63 to 2.64 Mo |m| 1.08 to 1.19
↑ z2 xz yz x2-y2 xy, ↓ yz x2-y2  0.6081                    1.67      Co |m| 2.62 to 2.65 Mo |m| 1.07 to 1.18
↑ z2 xz yz x2-y2 xy, ↓ z2 yz     0.6085                    1.67      Co |m| 2.62 to 2.65 Mo |m| 1.07 to 1.18
↑ z2 xz yz x2-y2 xy, ↓ z2 xy     0.7767                    1.68      Co |m| 2.62 to 2.65 Mo |m| 1.07 to 1.18

Occupation-matrix control in r²SCAN+U, polymorph F2, Mo with 2 electrons: 12 of 12 starts converged (the shell has 10 high-spin fillings), and the lowest 10 are listed
start               above lowest (eV an ion)  gap (eV)  moments (μB)
↑ xz yz, ↓ none     0.0000                    1.61      Co |m| 2.62 to 2.65 Mo |m| 1.08 to 1.19
↑ xz xy, ↓ none     0.0000                    1.61      Co |m| 2.62 to 2.65 Mo |m| 1.08 to 1.19
↑ xz x2-y2, ↓ none  0.0000                    1.61      Co |m| 2.62 to 2.65 Mo |m| 1.08 to 1.19
↑ yz x2-y2, ↓ none  0.0000                    1.61      Co |m| 2.62 to 2.65 Mo |m| 1.08 to 1.19
↑ z2 xz, ↓ none     0.0000                    1.61      Co |m| 2.62 to 2.65 Mo |m| 1.08 to 1.19
↑ z2 yz, ↓ none     0.0000                    1.61      Co |m| 2.62 to 2.65 Mo |m| 1.08 to 1.19
↑ x2-y2 xy, ↓ none  0.0000                    1.61      Co |m| 2.62 to 2.65 Mo |m| 1.08 to 1.19
↑ z2 xy, ↓ none     0.0000                    1.60      Co |m| 2.62 to 2.65 Mo |m| 1.08 to 1.19
↑ z2 x2-y2, ↓ none  0.0000                    1.61      Co |m| 2.62 to 2.65 Mo |m| 1.08 to 1.19
↑ yz xy, ↓ none     0.2419                    0.94      F |m| 0.01 to 0.10 Co |m| 2.62 to 2.65 Mo |m| 1.07 to 1.19

U-ramping in r²SCAN+U, polymorph F2
share of U  E (eV)        gap (eV)
0           -61296.88599  0.421
0.1         -61295.65809  0.544
0.2         -61293.99274  0.698
0.4         -61291.59564  0.958
0.6         -61289.24818  1.22
0.8         -61286.94442  1.479
1           -61284.68181  1.734

The routes to the ground state at that U, polymorph F2. Each is named for its start, which the run is free to leave. The fillings tried have the nominal charge's count of electrons, or one within an electron of it. Where none of them beat the state that the search began with, an element's lowest filling is that state's
route                          E (eV)        gap (eV)  moments (μB)
lowest of all                  -61285.35038  1.647     Co -2.62,+2.64,-2.63 Mo +1.10,-1.18,+1.07,-1.17,+1.07
each element's lowest filling  -61285.31434  1.593     Co +2.62,+2.65,+2.63 Mo +1.11,+1.19,+1.08,+1.18,+1.08
Our code's search              -61285.35038  1.647     Co -2.62,+2.64,-2.63 Mo +1.10,-1.18,+1.07,-1.17,+1.07
U-ramping                      -61284.68181  1.734     Co +2.62,+2.65,+2.62 Mo +1.11,+1.19,+1.08,+1.18,+0.01

Unlike fillings after relaxation of the cell and atoms in r²SCAN+U+D4, polymorph F2. The spin orders are calculated on filling 1
state      atoms  volume (Å³ an atom)  space group  E (eV)        gap (eV)  moments (μB)
filling 1  34     13.019               P1           -61287.28991  1.577     Co +2.65,+2.65,+2.65 Mo +1.11,+1.19,+1.08,+1.17,+1.08
filling 2  34     13.043               P1           -61287.26848  1.59      Co +2.65,+2.65,+2.65 Mo +1.11,+1.19,+1.08,+1.17,+1.08
filling 3  34     12.998               P1           -61285.00085  1.806     Co +2.65,+2.65,+2.66 Mo +0.00,+0.02,+0.01,+0.02,+0.01

The same in HSE06+D4, polymorph F2
state      E (eV)        gap (eV)  moments (μB)
filling 1  -61189.05029  1.834     Co +2.65,+2.65,+2.65 Mo +1.10,+1.18,+1.07,+1.17,+1.07
filling 2  -61189.03635  1.85      Co +2.65,+2.65,+2.65 Mo +1.10,+1.18,+1.07,+1.16,+1.07
filling 3  -61187.09286  1.877     Co +2.64,+2.64,+2.65 Mo +0.00,+0.02,+0.01,+0.02,+0.01

The primitive cell to which the supercells and wavevectors below refer, and its spins, polymorph F2
a =   7.6087  -0.0026   0.0223  (Å; length 7.609)
b =   0.7865   7.5704   0.0136  (Å; length 7.611)
c =   0.1084   0.0719   7.6850  (Å; length 7.686)
element  fractional position   moment (μB)
Co       0.5496 0.9582 0.8789  +2.65
Co       0.0649 0.8809 0.3962  +2.65
Co       0.9853 0.3942 0.9178  +2.65
Mo       0.4674 0.4765 0.4006  +1.11
Mo       0.0623 0.8770 0.8933  +1.19
Mo       0.5558 0.9658 0.3777  +1.08
Mo       0.4664 0.4724 0.8964  +1.18
Mo       0.9806 0.3917 0.4162  +1.08

Collinear spin orders in r²SCAN+U, polymorph F2: the lowest 14 of 38, each against parallel spins in its own supercell (rows of the matrix on the primitive cell)
supercell    spins             above parallel (meV a primitive cell)  gap (eV)
110/020/001  ududuuuddududddu  -34.757                                1.68
110/020/001  udduudduduudduud  -33.334                                1.68
100/010/001  udududud          -32.121                                1.62
100/010/001  uduuuddd          -27.281                                1.63
100/010/001  ududuuuu          -25.654                                1.62
100/010/001  uuuudddd          -24.546                                1.63
100/010/001  uuudddud          -23.537                                1.63
110/020/001  uuuudududdududud  -20.954                                1.67
100/010/002  duudduuuudddduuu  -20.508                                1.60
100/010/001  uduuuudd          -20.024                                1.65
100/010/002  duuudddduddudddd  -19.959                                1.60
100/010/001  uuduuddd          -17.896                                1.58
100/010/001  uudduduu          -17.812                                1.60
110/020/001  duddddududuuuudu  -14.966                                1.68

Our DFT code, HSE06, polymorph F2, the lowest order, run in supercell 110/020/001
Crystal: 68 atoms, lattice volume = 885.310 Å³
Magnetization: 0.0000 μB (303.0000 up, 303.0000 down)
Absolute magnetization: 37.9103 μB (∫|ρ↑−ρ↓|, with the PAW one-centre terms)
E sigma→0 (E₀):  -122370.681011 eV

Our DFT code, HSE06, polymorph F2, a rival (udduudduduudduud in 110/020/001), run in supercell 110/020/001
Crystal: 68 atoms, lattice volume = 885.310 Å³
Magnetization: 0.0000 μB (303.0000 up, 303.0000 down)
Absolute magnetization: 37.7787 μB (∫|ρ↑−ρ↓|, with the PAW one-centre terms)
E sigma→0 (E₀):  -122370.688513 eV

No Monte Carlo for polymorph F2, as the fit doesn't determine the couplings: it misses an order that is left out by over two fifths of the rms energy
range of the orders' energies, a spin, over k_B (K): 63.8

The lowest order after its own relaxation in r²SCAN+U+D4, polymorph F2. A supercell has its own k-mesh, so this energy doesn't compare with the primitive cell's
state         atoms  volume (Å³ an atom)  space group  E (eV)         gap (eV)  moments (μB)
lowest order  68     13.005               P1           -122574.65742  1.669     Co +2.65,-2.65,+2.65,-2.65,+2.65,-2.65 Mo |m| 1.07 to 1.16



Our DFT code, the lowest of the runs with spin–orbit coupling, polymorph F2. Fully relativistic potentials give this energy a zero of its own.
r²SCAN+U gives a shell that isn't half full too little orbital moment, in an f shell by several times, so its orbital and total moments here are unreliable
Magnetization: |M| = 0.0000 μB,  M = (+0.0000, +0.0000, +0.0000) μB
E sigma→0 (E₀):  -122503.159126 eV
--- Hubbard shell moments (per corrected site; Tr N in electrons; μ in μ_B) ---
  shell 0 (Co): Tr N=7.1307  μ_S=(+1.8580, -1.3145, -1.6797)  μ_L=(+0.0650, -0.0496, -0.0499)  μ=(+1.9230, -1.3641, -1.7296)
  shell 1 (Co): Tr N=7.1244  μ_S=(-1.8635, +1.3182, +1.6848)  μ_L=(-0.0624, +0.0438, +0.0605)  μ=(-1.9259, +1.3620, +1.7453)
  shell 2 (Co): Tr N=7.1316  μ_S=(+1.8578, -1.3142, -1.6792)  μ_L=(+0.0611, -0.0489, -0.0480)  μ=(+1.9189, -1.3632, -1.7272)
  shell 3 (Mo): Tr N=3.7103  μ_S=(-1.1569, +0.8198, +1.0452)  μ_L=(+0.0616, -0.0583, -0.0162)  μ=(-1.0954, +0.7616, +1.0289)
  shell 4 (Mo): Tr N=3.6814  μ_S=(+1.1554, -0.8170, -1.0441)  μ_L=(-0.0777, +0.0376, +0.0162)  μ=(+1.0777, -0.7793, -1.0280)
  (the other shells' lines are left out)

Our DFT code, high-frequency dielectric tensor by linear response in HSE06, polymorph F2, and the hybrid's share of exact exchange
  2.685   -0.023   -0.000
 -0.023    2.683   -0.002
 -0.000   -0.002    2.539
3 / trace = 3 / 7.907 = 0.379

On the structure relaxed in r2SCAN+EpsX+D4, polymorph F2 (68 atoms, P1, 12.803 Å³ an atom). The gaps are between the points of a coarse k-mesh, and so are upper limits
method and order                E (eV)         gap (eV)  net moment (μB)  moments (μB)
r2SCAN+EpsX+D4, lowest order    -122544.98676  4.569     0.0              Co +2.68,-2.68,+2.68,-2.68,+2.68,-2.68 Mo |m| 1.06 to 1.16
r2SCAN+EpsX+D4, parallel spins  -122544.88122  4.51      38.0             Co +2.68,+2.68,+2.68,+2.68,+2.68,+2.68 Mo |m| 1.07 to 1.17
HSE06+D4, lowest order          -122378.30086  1.868     0.0              Co +2.63,-2.63,+2.63,-2.63,+2.63,-2.63 Mo |m| 1.03 to 1.13

### Limits

An order is the lowest only among the collinear ones that were tried, and on the one state of the open shells that they started from. Any temperature is for classical spins with fitted couplings. For an open f shell that isn't half filled, those leave out the shell's large anisotropy, and the temperature is no prediction.

## Thermal expansion and heat capacity of polymorph F2

The phonons here are calculated in the learned interatomic potential that was used for the structure search.

A harmonic crystal doesn't expand. A real one does because its frequencies change with strain, so that straining it can lower the phonons' free energy at the cost of some elastic energy. Two routes are taken. The first expands to first order about the static structure, which gives every direction. The second finds the least of the free energy over several volumes, which also gives the bulk modulus against temperature, but it keeps the static shape of the cell at each volume. Neither includes the change of frequency that the phonons' own amplitudes bring.

Polymorph F2's values are those of ordering F2-1 (P1, 34 atoms) alone. It stands for 100% of the weight at 300 K, which is its own and that of any other orderings that weren't calculated and are assigned to it. It is periodic, so disorder among the sites isn't included.

### Polymorph F2

The ordering (P1, 34 atoms) was taken from DFT and relaxed again in the learned potential, since phonons need a structure at rest in the forces that are used. Its volume went from 12.607 to 12.822 Å³ per atom, a change of 1.7%, and the furthest that an atom moved within the cell was 0.200 Å. The conventional cell is then a = 7.572, b = 7.573 and c = 7.644 Å, with α = 89.5°, β = 89.4° and γ = 84.1°.

The force constants come from moving each of the 34 atoms of the primitive cell by ±0.02 Å along three axes, in a supercell of 408 atoms whose shortest repeat is 18.3 Å. On a mesh of 8×8×8 wave vectors, which avoids Γ, the frequencies reach 21.16 THz and average 9.05 THz. The lowest is 0.40 THz, so none is imaginary.

The mesh's modes are spread as follows, per atom of the crystal. Each mode is divided among the elements by their shares of its kinetic energy.

| Frequency (THz) | All | F | Co | Mo |
| --- | --- | --- | --- | --- |
| 0.00 to 0.71 | 0.0033 | 0.0015 | 0.0005 | 0.0013 |
| 0.71 to 1.41 | 0.0526 | 0.0355 | 0.0045 | 0.0127 |
| 1.41 to 2.12 | 0.0861 | 0.0530 | 0.0091 | 0.0240 |
| 2.12 to 2.82 | 0.1273 | 0.0786 | 0.0137 | 0.0351 |
| 2.82 to 3.53 | 0.1685 | 0.1207 | 0.0168 | 0.0310 |
| 3.53 to 4.23 | 0.1907 | 0.1406 | 0.0244 | 0.0257 |
| 4.23 to 4.94 | 0.1852 | 0.1304 | 0.0312 | 0.0236 |
| 4.94 to 5.64 | 0.1729 | 0.1309 | 0.0221 | 0.0200 |
| 5.64 to 6.35 | 0.1945 | 0.1545 | 0.0184 | 0.0216 |
| 6.35 to 7.06 | 0.1627 | 0.1192 | 0.0238 | 0.0197 |
| 7.06 to 7.76 | 0.1366 | 0.0959 | 0.0239 | 0.0169 |
| 7.76 to 8.47 | 0.1606 | 0.1164 | 0.0242 | 0.0200 |
| 8.47 to 9.17 | 0.1476 | 0.1116 | 0.0205 | 0.0156 |
| 9.17 to 9.88 | 0.0935 | 0.0724 | 0.0080 | 0.0132 |
| 9.88 to 10.58 | 0.0963 | 0.0658 | 0.0049 | 0.0256 |
| 10.58 to 11.29 | 0.0965 | 0.0647 | 0.0103 | 0.0215 |
| 11.29 to 11.99 | 0.0844 | 0.0632 | 0.0034 | 0.0178 |
| 11.99 to 12.70 | 0.0342 | 0.0243 | 0.0007 | 0.0092 |
| 12.70 to 13.40 | 0.0502 | 0.0442 | 0.0006 | 0.0054 |
| 13.40 to 14.11 | 0.0502 | 0.0481 | 0.0007 | 0.0014 |
| 14.11 to 14.82 | 0.0568 | 0.0521 | 0.0003 | 0.0044 |
| 14.82 to 15.52 | 0.0869 | 0.0752 | 0.0003 | 0.0114 |
| 15.52 to 16.23 | 0.1124 | 0.0953 | 0.0003 | 0.0167 |
| 16.23 to 16.93 | 0.1183 | 0.1048 | 0.0008 | 0.0127 |
| 16.93 to 17.64 | 0.0755 | 0.0657 | 0.0003 | 0.0095 |
| 17.64 to 18.34 | 0.0744 | 0.0656 | 0.0008 | 0.0080 |
| 18.34 to 19.05 | 0.0864 | 0.0795 | 0.0003 | 0.0066 |
| 19.05 to 19.75 | 0.0633 | 0.0572 | 0.0001 | 0.0060 |
| 19.75 to 20.46 | 0.0084 | 0.0075 | 0.0000 | 0.0009 |
| 20.46 to 21.17 | 0.0236 | 0.0197 | 0.0000 | 0.0039 |

#### Heat capacity and entropy

With x = hν/kT, a mode adds k·x²eˣ/(eˣ − 1)² to the heat capacity, k[x/(eˣ − 1) − ln(1 − e⁻ˣ)] to the entropy, and hν/2 + kT ln(1 − e⁻ˣ) to the free energy. These are averaged over the mesh, and given per atom. The mean square frequency is 109.99 THz², which corresponds to a Debye temperature of (h/k)·√(5⟨ν²⟩/3) = 650 K.

| T (K) | Free energy (meV) | Energy (meV) | Entropy (k) | Cv (k) | Cv (J/(g K)) |
| --- | --- | --- | --- | --- | --- |
| 0 | 56.15 | 56.15 | 0.0000 | 0.0000 | 0.0000 |
| 30 | 56.09 | 56.29 | 0.0776 | 0.1835 | 0.0451 |
| 40 | 56.00 | 56.51 | 0.1485 | 0.3194 | 0.0785 |
| 50 | 55.83 | 56.85 | 0.2357 | 0.4682 | 0.1150 |
| 75 | 55.05 | 58.26 | 0.4966 | 0.8396 | 0.2063 |
| 100 | 53.67 | 60.43 | 0.7843 | 1.1677 | 0.2869 |
| 125 | 51.67 | 63.25 | 1.0756 | 1.4457 | 0.3552 |
| 150 | 49.04 | 66.63 | 1.3605 | 1.6793 | 0.4126 |
| 200 | 42.01 | 74.68 | 1.8957 | 2.0371 | 0.5005 |
| 250 | 32.78 | 84.02 | 2.3785 | 2.2835 | 0.5611 |
| 300 | 21.59 | 94.25 | 2.8108 | 2.4537 | 0.6029 |
| 350 | 8.62 | 105.10 | 3.1985 | 2.5734 | 0.6323 |
| 400 | −5.92 | 116.38 | 3.5481 | 2.6595 | 0.6535 |
| 450 | −21.90 | 127.98 | 3.8652 | 2.7228 | 0.6690 |
| 500 | −39.19 | 139.82 | 4.1546 | 2.7705 | 0.6807 |
| 600 | −77.25 | 164.00 | 4.6660 | 2.8359 | 0.6968 |
| 700 | −119.40 | 188.63 | 5.1065 | 2.8773 | 0.7070 |
| 800 | −165.11 | 213.55 | 5.4926 | 2.9049 | 0.7138 |
| 900 | −213.95 | 238.67 | 5.8360 | 2.9242 | 0.7185 |
| 1000 | −265.59 | 263.93 | 6.1448 | 2.9383 | 0.7220 |

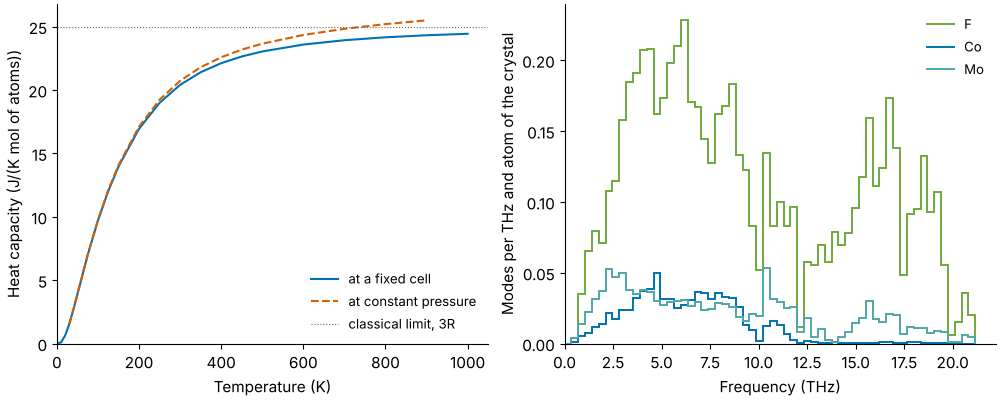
The lattice's heat capacity in F2 (left), and the density of the phonons from which it comes, divided among the elements by their shares of each mode's kinetic energy (right). The curve at constant pressure ends before the strain from warming passes 1.7% in the mean or 3% in one direction.

#### Stiffness

The cell was strained by ±0.6% in each of the six Voigt directions, with shears as engineering strains, and its atoms were relaxed each time. x, y and z are the Cartesian axes in which the conventional cell's unit vectors are a = (1.000, 0.000, 0.000), b = (0.103, 0.995, 0.000), c = (0.011, 0.008, 1.000). Stresses are in GPa, and positive in tension.

| Strain | xx | yy | zz | yz | xz | xy | Energy (meV/atom) | Largest shift (Å) |
| --- | --- | --- | --- | --- | --- | --- | --- | --- |
| +xx | 0.854 | 0.102 | −0.098 | 0.006 | 0.012 | −0.091 | 0.209 | 0.032 |
| −xx | −0.885 | −0.106 | 0.084 | −0.005 | −0.011 | 0.095 | 0.214 | 0.031 |
| +yy | 0.100 | 0.884 | −0.087 | 0.008 | 0.005 | −0.042 | 0.214 | 0.031 |
| −yy | −0.107 | −0.915 | 0.073 | −0.007 | −0.003 | 0.043 | 0.218 | 0.031 |
| +zz | −0.095 | −0.084 | 0.788 | −0.007 | −0.004 | −0.038 | 0.193 | 0.026 |
| −zz | 0.087 | 0.076 | −0.819 | 0.008 | 0.004 | 0.038 | 0.198 | 0.025 |
| +yz | 0.006 | 0.008 | −0.006 | 0.080 | 0.009 | 0.005 | 0.022 | 0.006 |
| −yz | −0.005 | −0.007 | 0.009 | −0.079 | −0.008 | −0.005 | 0.022 | 0.006 |
| +xz | 0.012 | 0.004 | −0.003 | 0.008 | 0.081 | 0.003 | 0.022 | 0.007 |
| −xz | −0.011 | −0.003 | 0.005 | −0.009 | −0.080 | −0.002 | 0.022 | 0.007 |
| +xy | −0.093 | −0.044 | −0.037 | 0.005 | 0.002 | 0.153 | 0.039 | 0.031 |
| −xy | 0.092 | 0.042 | 0.039 | −0.006 | −0.001 | −0.151 | 0.036 | 0.038 |

Each column of the stiffness is the difference between two such stresses over 0.012. So C₁₁ = (0.854 − (−0.885))/0.012 = 144.9 GPa. Making the matrix symmetric and giving it the relaxed structure's symmetry changes no entry by more than 0.1 GPa.

| C (GPa) | xx | yy | zz | yz | xz | xy |
| --- | --- | --- | --- | --- | --- | --- |
| xx | 144.9 | 17.3 | −15.2 | 1.0 | 1.9 | −15.5 |
| yy | 17.3 | 149.9 | −13.4 | 1.2 | 0.6 | −7.1 |
| zz | −15.2 | −13.4 | 133.9 | −1.3 | −0.7 | −6.3 |
| yz | 1.0 | 1.2 | −1.3 | 13.2 | 1.4 | 0.8 |
| xz | 1.9 | 0.6 | −0.7 | 1.4 | 13.4 | 0.4 |
| xy | −15.5 | −7.1 | −6.3 | 0.8 | 0.4 | 25.3 |

Its least eigenvalue is 11.9 GPa, so it resists every strain. Its inverse is the compliance S, and one over the sum of S's upper left nine entries is the static bulk modulus under even pressure, 40.6 GPa.

#### Grüneisen parameters

The force constants were calculated again in each of the twelve strained cells. A mode with eigenvector e and angular frequency ω then has γᵢ = −⟨e|∂D/∂εᵢ|e⟩/(2ω²) = −∂ln ω/∂εᵢ, where D is the dynamical matrix, and its volume parameter is the mean of γ along x, y and z. The optical modes at Γ are these. Modes within 0.005 THz share their mean. No separate long-range electric term is added to the phonons, so the splitting of longitudinal from transverse optical modes is missing at Γ and rough near it.

| Mode | THz | Mostly | γ xx | γ yy | γ zz | γ volume |
| --- | --- | --- | --- | --- | --- | --- |
| 4 | 1.00 | F 88% | 2.68 | 11.31 | 4.71 | 6.23 |
| 5 | 1.17 | F 51% | −0.12 | −1.47 | 0.30 | −0.43 |
| 6 | 1.59 | F 72% | 3.48 | 4.17 | −1.96 | 1.90 |
| 7 | 1.94 | F 43% | −0.06 | −1.11 | −2.02 | −1.06 |
| 8 | 2.02 | F 54% | −1.65 | −1.12 | −0.12 | −0.96 |
| 9 | 2.24 | F 51% | −0.42 | −0.41 | −0.06 | −0.30 |
| 10 | 2.35 | F 49% | 0.17 | 0.55 | 1.04 | 0.59 |
| 11 | 2.90 | Mo 40% | 5.08 | 5.78 | −0.20 | 3.55 |
| 12 | 3.13 | F 86% | 1.83 | 1.96 | 3.00 | 2.27 |
| 13 | 3.24 | F 59% | −0.34 | −0.51 | 0.22 | −0.21 |
| 14 | 3.39 | F 83% | −1.25 | −0.13 | 1.23 | −0.05 |
| 15 | 3.49 | F 85% | 1.24 | 0.70 | 1.45 | 1.13 |
| 16 | 3.52 | F 74% | 0.39 | −0.38 | 0.14 | 0.05 |
| 17 | 3.61 | F 85% | 1.19 | −0.08 | 0.35 | 0.49 |
| 18 | 3.77 | F 65% | 0.77 | 0.68 | −0.53 | 0.31 |
| 19 | 3.81 | F 55% | 0.17 | 0.43 | 1.82 | 0.81 |
| 20 | 3.93 | F 72% | 0.97 | 0.83 | 0.96 | 0.92 |
| 21 | 3.99 | F 82% | 1.11 | 1.20 | 0.92 | 1.08 |
| 22 | 4.26 | F 73% | 2.29 | 2.59 | 1.34 | 2.08 |
| 23 | 4.45 | F 58% | 0.54 | 1.07 | 2.26 | 1.29 |
| 24 | 4.57 | F 94% | 3.66 | 0.44 | 2.55 | 2.21 |
| 25 | 4.57 | F 83% | 0.46 | 0.52 | 1.04 | 0.68 |
| 26 | 4.60 | F 83% | 2.50 | 1.20 | 1.84 | 1.85 |
| 27 | 4.75 | F 91% | 0.32 | 0.98 | 2.02 | 1.11 |
| 28 | 4.91 | F 72% | 0.59 | 0.89 | 2.56 | 1.35 |
| 29 | 4.97 | F 71% | 0.52 | 1.00 | 1.75 | 1.09 |
| 30 | 5.03 | F 86% | 0.96 | 0.82 | 1.18 | 0.99 |
| 31 | 5.13 | F 93% | 0.68 | 1.29 | 0.37 | 0.78 |
| 32 | 5.20 | F 93% | 1.74 | 1.25 | 0.98 | 1.32 |
| 33 | 5.21 | F 71% | 0.72 | 1.03 | −0.09 | 0.55 |
| 34 | 5.58 | F 84% | 1.96 | 2.23 | 2.63 | 2.27 |
| 35 | 5.70 | F 92% | 1.26 | 1.26 | 1.19 | 1.24 |
| 36 | 5.86 | F 80% | 0.88 | 1.31 | 1.34 | 1.18 |
| 37 | 5.90 | F 70% | 0.76 | 0.76 | 0.67 | 0.73 |
| 38 | 6.05 | F 83% | 1.15 | 1.42 | 0.40 | 0.99 |
| 39 | 6.15 | F 70% | 0.58 | 0.47 | 0.59 | 0.54 |
| 40 | 6.28 | F 74% | 0.57 | 0.59 | 0.04 | 0.40 |
| 41 | 6.41 | F 84% | 0.95 | 1.53 | 0.10 | 0.86 |
| 42 | 6.48 | F 85% | 1.72 | 0.09 | 1.13 | 0.98 |
| 43 | 6.60 | F 73% | 0.72 | 1.82 | 0.74 | 1.09 |
| 44 | 6.78 | F 70% | 1.10 | 0.82 | 0.82 | 0.92 |
| 45 | 6.85 | F 91% | 1.03 | 1.09 | 1.87 | 1.33 |
| 46 | 6.94 | F 64% | 1.33 | 1.08 | −0.06 | 0.79 |
| 47 | 7.01 | F 61% | 0.29 | 0.71 | 0.63 | 0.54 |
| 48 | 7.15 | F 83% | 1.23 | 1.14 | 0.54 | 0.97 |
| 49 | 7.38 | F 88% | 0.89 | 1.30 | 1.59 | 1.26 |
| 50 | 7.61 | F 70% | 1.02 | 1.24 | −0.30 | 0.65 |
| 51 | 7.84 | F 69% | 1.76 | 0.12 | 0.54 | 0.81 |
| 52 | 7.90 | F 76% | 0.32 | 1.45 | 0.66 | 0.81 |
| 53 | 7.99 | F 75% | 0.61 | 0.90 | 0.56 | 0.69 |
| 54 | 8.15 | F 82% | 1.81 | 1.92 | 0.50 | 1.41 |
| 55 | 8.36 | F 91% | 0.91 | 0.97 | 0.65 | 0.85 |
| 56 | 8.48 | F 52% | 2.64 | 2.12 | 0.08 | 1.62 |
| 57 | 8.55 | F 82% | 1.02 | 1.01 | 2.04 | 1.36 |
| 58 | 8.78 | F 74% | 0.91 | 1.24 | 0.64 | 0.93 |
| 59 | 8.82 | F 72% | 1.29 | 1.16 | 0.89 | 1.12 |
| 60 | 8.84 | F 67% | −0.20 | −0.18 | 2.91 | 0.84 |
| 61 | 8.93 | F 70% | 0.13 | 0.34 | 2.53 | 1.00 |
| 62 | 9.11 | F 68% | 2.25 | 1.94 | 0.20 | 1.47 |
| 63 | 9.47 | F 89% | 1.67 | 1.58 | −0.05 | 1.07 |
| 64 | 9.72 | F 87% | 0.81 | 0.77 | 0.37 | 0.65 |
| 65 | 10.03 | F 78% | 0.75 | 0.76 | −0.17 | 0.44 |
| 66 | 10.38 | F 62% | 0.73 | 0.81 | −0.21 | 0.44 |
| 67 | 10.71 | F 57% | 1.42 | 1.59 | −0.04 | 0.99 |
| 68 | 10.79 | F 53% | 1.41 | 1.39 | −0.28 | 0.84 |
| 69 | 11.02 | F 95% | 0.58 | 0.59 | −0.20 | 0.32 |
| 70 | 11.10 | F 60% | 1.04 | 1.04 | 0.83 | 0.97 |
| 71 | 11.21 | F 51% | 0.00 | 0.00 | 2.42 | 0.80 |
| 72 | 11.84 | F 65% | 0.72 | 0.65 | 0.03 | 0.47 |
| 73 | 12.10 | F 86% | 0.58 | 0.65 | −0.16 | 0.36 |
| 74 | 12.62 | Mo 56% | −0.01 | 0.00 | 2.34 | 0.78 |
| 75 | 12.89 | F 82% | 1.03 | 0.98 | 0.11 | 0.70 |
| 76 | 13.15 | F 79% | 0.74 | 0.56 | −0.07 | 0.41 |
| 77 | 13.47 | F 97% | 0.71 | 0.82 | −0.09 | 0.48 |
| 78 | 13.93 | F 98% | 1.33 | 1.58 | −0.47 | 0.81 |
| 79 | 14.81 | F 99% | 0.87 | 0.93 | −0.06 | 0.58 |
| 80 | 14.99 | F 88% | 1.25 | 1.28 | −0.36 | 0.72 |
| 81 | 15.04 | F 87% | 1.11 | 1.38 | −0.38 | 0.70 |
| 82 | 15.42 | F 98% | 0.86 | 0.90 | −0.04 | 0.57 |
| 83 | 15.44 | F 86% | 1.45 | 1.66 | −0.48 | 0.88 |
| 84 | 15.60 | F 87% | 1.28 | 1.25 | −0.27 | 0.75 |
| 85 | 15.82 | F 95% | −0.02 | 0.28 | 0.95 | 0.40 |
| 86 | 15.85 | F 83% | 1.26 | 0.88 | −0.15 | 0.66 |
| 87 | 16.03 | F 79% | 1.08 | 1.15 | −0.02 | 0.74 |
| 88 | 16.14 | F 83% | −0.66 | −0.67 | 2.00 | 0.22 |
| 89 | 16.28 | F 79% | −0.47 | −0.58 | 1.84 | 0.26 |
| 90 | 16.66 | F 86% | 0.15 | 0.21 | 0.36 | 0.24 |
| 91 | 16.86 | F 93% | 0.45 | 0.50 | 0.35 | 0.43 |
| 92 | 17.10 | F 75% | −0.12 | −0.04 | 1.00 | 0.28 |
| 93 | 17.22 | F 84% | 0.20 | 0.28 | 0.61 | 0.36 |
| 94 | 17.29 | F 86% | 0.07 | 0.10 | 0.52 | 0.23 |
| 95 | 17.66 | F 97% | 0.34 | 0.41 | 0.29 | 0.35 |
| 96 | 18.00 | F 81% | 0.57 | 0.54 | −0.11 | 0.33 |
| 97 | 18.39 | F 87% | 0.26 | 0.35 | 0.28 | 0.30 |
| 98 | 18.58 | F 88% | 0.19 | 0.27 | 0.24 | 0.24 |
| 99 | 18.59 | F 94% | 0.13 | 0.14 | 0.29 | 0.19 |
| 100 | 19.01 | F 98% | 0.65 | 0.72 | −0.09 | 0.43 |
| 101 | 19.41 | F 98% | 0.02 | 0.01 | 0.36 | 0.13 |
| 102 | 20.20 | F 99% | 0.24 | 0.28 | −0.02 | 0.17 |

Over the whole mesh, with the branches numbered by frequency at each wave vector:

| Branch | Range (THz) | Mean γ | Its standard deviation | Heat capacity at 300 K (k) | Mostly |
| --- | --- | --- | --- | --- | --- |
| 1 | 0.40 to 1.54 | 3.39 | 2.27 | 0.997 | F 72% |
| 2 | 0.44 to 1.78 | 2.80 | 2.97 | 0.996 | F 70% |
| 3 | 0.47 to 2.18 | 0.90 | 1.40 | 0.994 | F 61% |
| 4 | 0.96 to 2.38 | 0.88 | 1.09 | 0.993 | F 58% |
| 5 | 1.18 to 2.63 | 0.80 | 0.73 | 0.991 | F 59% |
| 6 | 1.58 to 2.72 | 0.63 | 0.58 | 0.990 | F 60% |
| 7 | 1.90 to 2.80 | 0.21 | 0.72 | 0.988 | F 61% |
| 8 | 2.05 to 2.94 | 0.20 | 0.63 | 0.986 | F 62% |
| 9 | 2.25 to 3.02 | 0.63 | 0.62 | 0.985 | F 63% |
| 10 | 2.35 to 3.08 | 0.58 | 0.57 | 0.983 | F 63% |
| 11 | 2.82 to 3.20 | 0.94 | 0.73 | 0.981 | F 65% |
| 12 | 2.95 to 3.32 | 0.89 | 0.57 | 0.980 | F 73% |
| 13 | 3.12 to 3.39 | 1.04 | 0.52 | 0.978 | F 74% |
| 14 | 3.24 to 3.52 | 1.08 | 0.66 | 0.976 | F 76% |
| 15 | 3.38 to 3.63 | 1.18 | 0.45 | 0.974 | F 75% |
| 16 | 3.51 to 3.77 | 1.06 | 0.37 | 0.973 | F 75% |
| 17 | 3.59 to 3.88 | 0.89 | 0.30 | 0.971 | F 75% |
| 18 | 3.66 to 3.98 | 1.07 | 0.26 | 0.969 | F 73% |
| 19 | 3.71 to 4.16 | 1.05 | 0.26 | 0.967 | F 72% |
| 20 | 3.79 to 4.22 | 1.07 | 0.23 | 0.966 | F 73% |
| 21 | 3.90 to 4.28 | 1.10 | 0.26 | 0.964 | F 74% |
| 22 | 4.00 to 4.38 | 1.19 | 0.30 | 0.963 | F 74% |
| 23 | 4.18 to 4.55 | 1.18 | 0.24 | 0.961 | F 74% |
| 24 | 4.28 to 4.60 | 1.12 | 0.29 | 0.959 | F 75% |
| 25 | 4.40 to 4.72 | 1.02 | 0.27 | 0.957 | F 71% |
| 26 | 4.51 to 4.80 | 1.01 | 0.30 | 0.955 | F 68% |
| 27 | 4.61 to 4.91 | 0.97 | 0.29 | 0.952 | F 65% |
| 28 | 4.73 to 5.05 | 0.94 | 0.26 | 0.950 | F 67% |
| 29 | 4.94 to 5.19 | 0.90 | 0.27 | 0.947 | F 75% |
| 30 | 5.03 to 5.32 | 0.83 | 0.22 | 0.945 | F 75% |
| 31 | 5.13 to 5.44 | 0.79 | 0.22 | 0.942 | F 76% |
| 32 | 5.23 to 5.58 | 0.80 | 0.19 | 0.940 | F 76% |
| 33 | 5.26 to 5.69 | 0.77 | 0.20 | 0.937 | F 76% |
| 34 | 5.51 to 5.75 | 0.93 | 0.42 | 0.935 | F 79% |
| 35 | 5.62 to 5.86 | 0.79 | 0.15 | 0.933 | F 80% |
| 36 | 5.75 to 5.96 | 0.83 | 0.17 | 0.930 | F 79% |
| 37 | 5.89 to 6.07 | 0.77 | 0.14 | 0.927 | F 80% |
| 38 | 5.99 to 6.16 | 0.82 | 0.14 | 0.925 | F 81% |
| 39 | 6.07 to 6.25 | 0.82 | 0.14 | 0.923 | F 79% |
| 40 | 6.16 to 6.37 | 0.83 | 0.12 | 0.920 | F 79% |
| 41 | 6.30 to 6.60 | 0.81 | 0.11 | 0.917 | F 75% |
| 42 | 6.38 to 6.74 | 0.92 | 0.12 | 0.914 | F 76% |
| 43 | 6.51 to 6.86 | 0.96 | 0.15 | 0.911 | F 74% |
| 44 | 6.65 to 6.93 | 0.96 | 0.13 | 0.908 | F 71% |
| 45 | 6.75 to 7.06 | 0.96 | 0.15 | 0.905 | F 72% |
| 46 | 6.88 to 7.22 | 1.03 | 0.12 | 0.901 | F 70% |
| 47 | 6.99 to 7.33 | 1.08 | 0.14 | 0.898 | F 70% |
| 48 | 7.12 to 7.46 | 1.12 | 0.14 | 0.894 | F 72% |
| 49 | 7.25 to 7.61 | 1.05 | 0.14 | 0.889 | F 70% |
| 50 | 7.50 to 7.75 | 1.08 | 0.11 | 0.884 | F 69% |
| 51 | 7.62 to 7.98 | 1.05 | 0.13 | 0.880 | F 71% |
| 52 | 7.72 to 8.05 | 1.03 | 0.13 | 0.877 | F 72% |
| 53 | 7.88 to 8.23 | 1.04 | 0.16 | 0.873 | F 72% |
| 54 | 7.98 to 8.32 | 1.05 | 0.13 | 0.869 | F 71% |
| 55 | 8.16 to 8.43 | 1.00 | 0.15 | 0.865 | F 73% |
| 56 | 8.31 to 8.55 | 0.99 | 0.15 | 0.861 | F 75% |
| 57 | 8.42 to 8.66 | 1.01 | 0.13 | 0.858 | F 75% |
| 58 | 8.58 to 8.77 | 0.99 | 0.10 | 0.854 | F 77% |
| 59 | 8.61 to 8.94 | 1.03 | 0.11 | 0.850 | F 78% |
| 60 | 8.81 to 9.11 | 1.01 | 0.15 | 0.846 | F 74% |
| 61 | 8.93 to 9.34 | 1.17 | 0.15 | 0.840 | F 77% |
| 62 | 9.03 to 9.54 | 1.24 | 0.14 | 0.835 | F 78% |
| 63 | 9.23 to 9.75 | 1.10 | 0.19 | 0.828 | F 79% |
| 64 | 9.51 to 9.89 | 0.93 | 0.19 | 0.821 | F 73% |
| 65 | 9.97 to 10.32 | 0.57 | 0.13 | 0.806 | F 70% |
| 66 | 10.18 to 10.51 | 0.59 | 0.15 | 0.800 | F 68% |
| 67 | 10.30 to 10.68 | 0.66 | 0.11 | 0.795 | F 66% |
| 68 | 10.42 to 10.88 | 0.65 | 0.13 | 0.790 | F 66% |
| 69 | 10.66 to 11.11 | 0.63 | 0.11 | 0.782 | F 62% |
| 70 | 10.76 to 11.29 | 0.59 | 0.13 | 0.774 | F 72% |
| 71 | 11.09 to 11.44 | 0.77 | 0.15 | 0.768 | F 71% |
| 72 | 11.18 to 11.83 | 0.65 | 0.15 | 0.758 | F 70% |
| 73 | 11.42 to 12.08 | 0.47 | 0.12 | 0.752 | F 82% |
| 74 | 11.58 to 12.63 | 0.73 | 0.24 | 0.737 | F 64% |
| 75 | 12.48 to 13.00 | 0.96 | 0.12 | 0.717 | F 88% |
| 76 | 13.01 to 13.15 | 0.23 | 0.05 | 0.703 | F 84% |
| 77 | 13.15 to 13.76 | 0.70 | 0.11 | 0.688 | F 95% |
| 78 | 13.66 to 14.02 | 0.75 | 0.07 | 0.672 | F 97% |
| 79 | 14.13 to 14.77 | 0.60 | 0.09 | 0.654 | F 94% |
| 80 | 14.27 to 14.99 | 0.68 | 0.09 | 0.646 | F 90% |
| 81 | 14.68 to 15.15 | 0.79 | 0.14 | 0.634 | F 87% |
| 82 | 14.89 to 15.44 | 0.73 | 0.08 | 0.623 | F 86% |
| 83 | 15.12 to 15.63 | 0.69 | 0.10 | 0.617 | F 86% |
| 84 | 15.55 to 15.85 | 0.55 | 0.12 | 0.607 | F 85% |
| 85 | 15.62 to 15.96 | 0.50 | 0.07 | 0.603 | F 83% |
| 86 | 15.76 to 16.08 | 0.54 | 0.10 | 0.598 | F 86% |
| 87 | 15.97 to 16.40 | 0.39 | 0.15 | 0.588 | F 87% |
| 88 | 16.17 to 16.66 | 0.31 | 0.06 | 0.582 | F 88% |
| 89 | 16.29 to 16.82 | 0.39 | 0.08 | 0.574 | F 89% |
| 90 | 16.61 to 17.01 | 0.33 | 0.05 | 0.568 | F 88% |
| 91 | 16.69 to 17.10 | 0.36 | 0.05 | 0.563 | F 87% |
| 92 | 16.91 to 17.15 | 0.35 | 0.05 | 0.558 | F 88% |
| 93 | 17.07 to 17.58 | 0.31 | 0.09 | 0.548 | F 86% |
| 94 | 17.37 to 17.98 | 0.34 | 0.05 | 0.533 | F 86% |
| 95 | 17.61 to 18.16 | 0.35 | 0.06 | 0.524 | F 89% |
| 96 | 17.93 to 18.54 | 0.30 | 0.05 | 0.514 | F 90% |
| 97 | 18.19 to 18.77 | 0.29 | 0.03 | 0.505 | F 90% |
| 98 | 18.47 to 18.89 | 0.28 | 0.04 | 0.499 | F 92% |
| 99 | 18.63 to 19.24 | 0.28 | 0.05 | 0.490 | F 91% |
| 100 | 19.05 to 19.51 | 0.22 | 0.08 | 0.479 | F 92% |
| 101 | 19.33 to 19.87 | 0.28 | 0.07 | 0.469 | F 88% |
| 102 | 20.23 to 21.16 | 0.18 | 0.01 | 0.431 | F 85% |

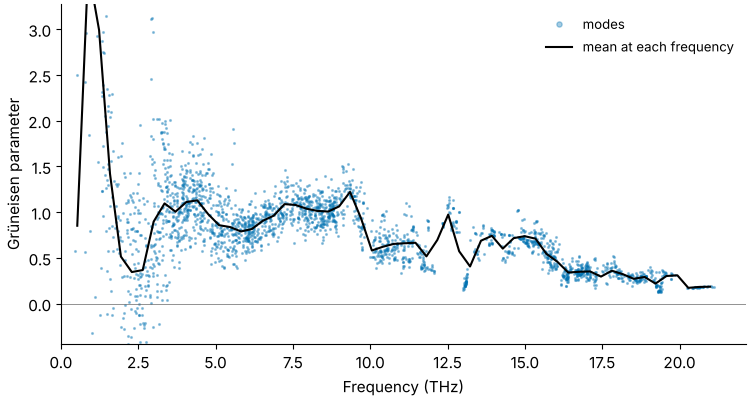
The volume Grüneisen parameters of 2,500 modes of F2 picked at random from the mesh, of which 29 lie outside the plot. A positive one softens as the crystal swells. Modes with a negative one hold 2.4% of the heat capacity at 300 K.

#### Expansion to first order

Warming at a fixed cell builds up a thermal pressure, positive in compression, whose slope with temperature is Σ c·γᵢ/V over the modes, where c is a mode's heat capacity. Letting the cell yield turns that into α = S·Σ c·γ/V. At 300 K, Cv = 2.4537 k per atom and V = 12.822 Å³ per atom, so Cv/V = 2.6422 MPa/K.

| Direction | γ, weighted by heat capacity | Thermal pressure's slope (MPa/K) | α (10⁻⁶/K) |
| --- | --- | --- | --- |
| xx | 0.892 | 2.357 | 14.30 |
| yy | 0.936 | 2.474 | 15.45 |
| zz | 0.774 | 2.046 | 17.38 |
| yz | 0.020 | 0.054 | 7.48 |
| xz | −0.127 | −0.336 | −27.06 |
| xy | −0.370 | −0.978 | −21.07 |

The first three add up to a volume coefficient of 47.1×10⁻⁶/K, and the shears are engineering strains. The tensor's principal values are −0.1, 12.6, 34.7×10⁻⁶/K. Zero-point motion alone swells the static cell by 1.06% in volume. The heat capacity at constant pressure adds T·V·α·C·α, which is 0.0383 k per atom at 300 K.

| T (K) | γ = αBV/Cv | α along a (10⁻⁶/K) | along b | along c | α volume | Volume over the static one (%) | Cp (J/(K mol of atoms)) |
| --- | --- | --- | --- | --- | --- | --- | --- |
| 30 | 0.142 | −1.15 | −1.61 | 0.65 | 0.69 | 1.059 | 1.531 |
| 40 | 0.388 | −0.51 | −1.10 | 1.76 | 3.28 | 1.061 | 2.664 |
| 50 | 0.530 | 0.49 | −0.21 | 3.08 | 6.58 | 1.066 | 3.906 |
| 75 | 0.687 | 3.34 | 2.47 | 6.35 | 15.30 | 1.093 | 7.007 |
| 100 | 0.740 | 5.91 | 4.96 | 9.07 | 22.91 | 1.141 | 9.756 |
| 125 | 0.756 | 8.00 | 7.01 | 11.16 | 28.98 | 1.206 | 12.092 |
| 150 | 0.757 | 9.65 | 8.63 | 12.76 | 33.72 | 1.285 | 14.065 |
| 200 | 0.746 | 11.94 | 10.91 | 14.93 | 40.32 | 1.472 | 17.108 |
| 250 | 0.734 | 13.37 | 12.34 | 16.27 | 44.45 | 1.684 | 19.230 |
| 300 | 0.724 | 14.30 | 13.27 | 17.14 | 47.13 | 1.914 | 20.720 |
| 350 | 0.717 | 14.92 | 13.90 | 17.72 | 48.94 | 2.154 | 21.790 |
| 400 | 0.712 | 15.36 | 14.33 | 18.13 | 50.20 | 2.402 | 22.579 |
| 450 | 0.708 | 15.67 | 14.65 | 18.42 | 51.11 | 2.655 | 23.180 |
| 500 | 0.705 | 15.90 | 14.88 | 18.64 | 51.79 | 2.913 | 23.649 |
| 600 | 0.701 | 16.21 | 15.20 | 18.94 | 52.71 | 3.436 | 24.336 |
| 700 | 0.698 | 16.41 | 15.40 | 19.12 | 53.28 | 3.966 | 24.821 |
| 800 | 0.696 | 16.54 | 15.53 | 19.24 | 53.66 | 4.501 | 25.191 |
| 900 | 0.695 | 16.63 | 15.62 | 19.33 | 53.92 | 5.039 | 25.491 |

Under 30 K the mesh is too coarse for the few modes that count. By 1000 K the strain from warming has passed 1.7% in the mean or 3% in one direction, and a theory of first order gives no value.

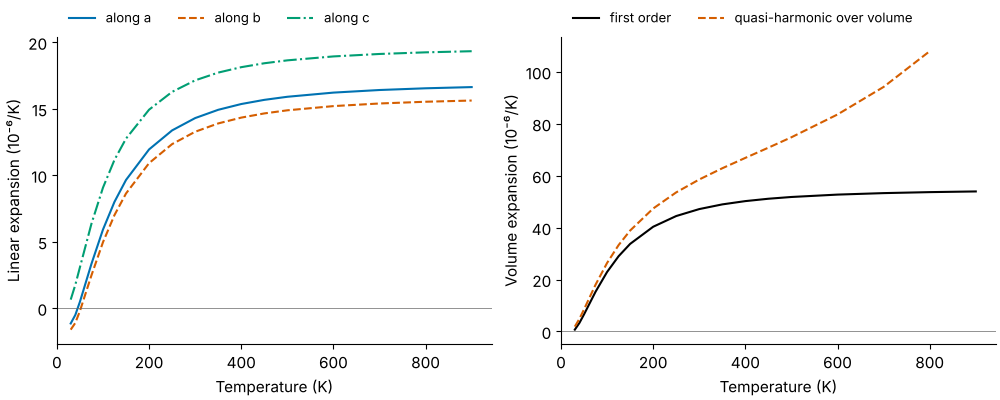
The coefficients of thermal expansion of F2, along the conventional cell's axes to first order (left) and of its volume (right). The first-order curves end before the strain from warming passes 1.7% in the mean or 3% in one direction. The quasi-harmonic curve ends where its least free energy leaves the volumes in the fit, or at 1,000 K.

#### The quasi-harmonic approximation over volume

At each of these volumes the cell's shape and the atoms were relaxed in the static potential, and the phonons were calculated again. Energies are in meV per atom, the static one being measured from the static minimum.

| Change (%) | Volume (Å³/atom) | Static energy | Static pressure (GPa) | Lowest mode (THz) | Mean (THz) | Phonons' free energy at 0 K | 300 K | 600 K | 900 K | In the fit |
| --- | --- | --- | --- | --- | --- | --- | --- | --- | --- | --- |
| −3.5 | 12.373 | 2.21 | 1.658 | 0.43 | 9.258 | 57.43 | 23.74 | −73.44 | −208.37 | yes |
| −2.0 | 12.565 | 0.69 | 0.886 | 0.42 | 9.166 | 56.86 | 22.82 | −75.05 | −210.71 | yes |
| −1.0 | 12.693 | 0.17 | 0.424 | 0.41 | 9.107 | 56.50 | 22.20 | −76.15 | −212.32 | yes |
| 0.0 | 12.822 | 0.00 | 0.000 | 0.40 | 9.051 | 56.15 | 21.59 | −77.25 | −213.94 | yes |
| 1.0 | 12.950 | 0.16 | −0.389 | 0.39 | 8.996 | 55.81 | 20.96 | −78.38 | −215.60 | yes |
| 2.0 | 13.078 | 0.61 | −0.744 | 0.38 | 8.944 | 55.48 | 20.34 | −79.50 | −217.25 | yes |
| 3.5 | 13.270 | 1.80 | −1.222 | 0.37 | 8.868 | 55.01 | 19.40 | −81.21 | −219.76 | yes |
| 5.0 | 13.463 | 3.52 | −1.640 | 0.35 | 8.794 | 54.56 | 18.46 | −82.95 | −222.32 | yes |
| 7.0 | 13.719 | 6.54 | −2.121 | 0.33 | 8.701 | 53.97 | 17.17 | −85.34 | −225.86 | yes |
| 9.5 | 14.040 | 11.31 | −2.633 | 0.05 | 8.585 | 53.26 | 15.38 | −88.69 | −230.81 | no |

Modes that are imaginary or under 0.1 THz are left out of the sums, and take their entropy with them. So the fit uses the longest run of volumes round the static one in which a real lowest mode keeps a third of its frequency, the share that is left out changes by under 0.05%, the cell relaxed, and the results lie on smooth curves.

The static energy is fitted by a third-order Birch–Murnaghan curve, which gives the calculated pressures within 0.01 GPa, and the phonons' free energy by a parabola, which misses it at 300 K by at most 0.009 meV per atom. Their sum F is least at the equilibrium volume. There B = V·∂²F/∂V², α = (∂s/∂V)/B with s the entropy, and Cp = Cv + T·V·B·α².

| T (K) | Volume (Å³/atom) | B (GPa) | α volume (10⁻⁶/K) | The same to first order | Cp (J/(K mol of atoms)) |
| --- | --- | --- | --- | --- | --- |
| 0 | 12.9603 | 38.7 | 0.0 | 0.0 | 0.000 |
| 50 | 12.9616 | 38.4 | 8.5 | 6.6 | 3.955 |
| 75 | 12.9660 | 38.2 | 18.0 | 15.3 | 7.076 |
| 100 | 12.9734 | 37.8 | 26.4 | 22.9 | 9.829 |
| 125 | 12.9832 | 37.4 | 33.3 | 29.0 | 12.164 |
| 150 | 12.9946 | 37.0 | 38.9 | 33.7 | 14.132 |
| 200 | 13.0229 | 36.1 | 47.3 | 40.3 | 17.162 |
| 250 | 13.0559 | 35.1 | 53.6 | 44.5 | 19.274 |
| 300 | 13.0925 | 34.1 | 58.5 | 47.1 | 20.760 |
| 350 | 13.1326 | 33.0 | 62.9 | 48.9 | 21.833 |
| 400 | 13.1750 | 31.9 | 66.8 | 50.2 | 22.634 |
| 450 | 13.2204 | 30.8 | 70.8 | 51.1 | 23.255 |
| 500 | 13.2686 | 29.7 | 74.8 | 51.8 | 23.757 |
| 600 | 13.3739 | 27.3 | 83.6 | 52.7 | 24.551 |
| 700 | 13.4931 | 24.7 | 94.2 | 53.3 | 25.216 |
| 800 | 13.6297 | 22.0 | 107.9 | 53.7 | 25.878 |

By 900 K the least free energy has left the volumes in the fit, and no value is given.

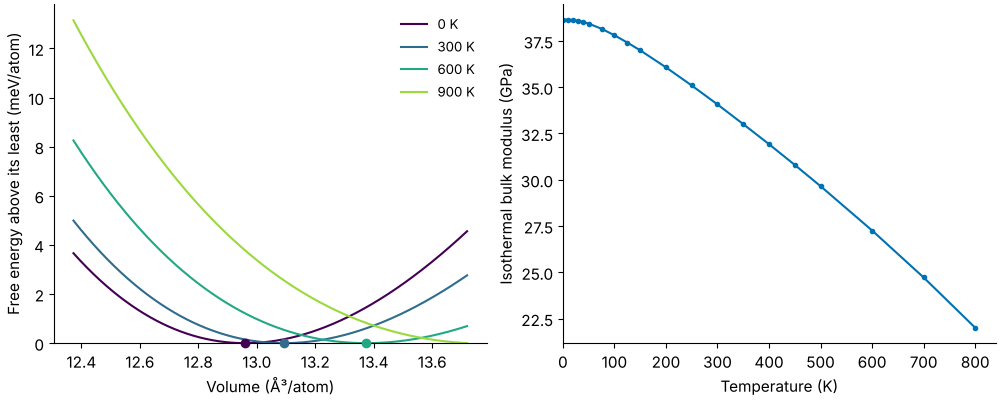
The fitted quasi-harmonic free energy of F2 against volume, each curve measured from its own lowest value, with a dot on each minimum that lies inside the range (left). The bulk modulus is the curvature at the minimum (right).

#### Error bars

The first-order calculation was repeated with a supercell of 204 atoms, a mesh of 6×6×6 and strains of ±1.0%. Its lowest mode is 0.15i THz. At 300 K the two runs give the following.

| Run | α along a (10⁻⁶/K) | along b | along c | α volume | γ = αBV/Cv | Static B (GPa) | Cp (J/(K mol of atoms)) | Entropy (J/(K mol of atoms)) |
| --- | --- | --- | --- | --- | --- | --- | --- | --- |
| Main | 14.30 | 13.27 | 17.14 | 47.13 | 0.72 | 40.60 | 20.72 | 23.37 |
| Repeated | 14.70 | 13.65 | 17.41 | 48.02 | 0.74 | 40.64 | 20.72 | 23.37 |

The fit over volume was repeated without an outer volume.

| Fit | B (GPa) | α volume (10⁻⁶/K) |
| --- | --- | --- |
| All volumes | 34.07 | 58.53 |
| Without the smallest | 34.03 | 58.66 |
| Without the largest | 34.12 | 58.36 |

| Value | Source | Arithmetic | Change |
| --- | --- | --- | --- |
| Volume expansion, first order (10⁻⁶/K) | supercell, mesh and strain | 48.02 − 47.13 | 0.89 |
| Volume expansion, first order (10⁻⁶/K) | the two theories | 58.53 − 47.13 | 11.40 |
| Volume expansion, quasi-harmonic over volume (10⁻⁶/K) | the two theories | 47.13 − 58.53 | −11.40 |
| Volume expansion, quasi-harmonic over volume (10⁻⁶/K) | the fit's range | 58.36 − 58.53 | −0.17 |
| Grüneisen parameter, αBV/Cv | supercell, mesh and strain | 0.74 − 0.72 | 0.02 |
| Grüneisen parameter, αBV/Cv | the two theories | 11.40 × 0.0154, which is BV/Cv in 10⁶ K | 0.18 |
| Cp (J/(K mol of atoms)) | supercell, mesh and strain | 20.72 − 20.72 | 0.00 |
| Cp (J/(K mol of atoms)) | the expansion's bar | 2 × 11.43/47.37 × 0.32, which is Cp − Cv; 47.37 is the sum of the principal expansions without their signs | 0.15 |
| Vibrational entropy (J/(K mol of atoms)) | supercell, mesh and strain | 23.37 − 23.37 | 0.00 |
| Static bulk modulus (GPa) | supercell, mesh and strain | 40.64 − 40.60 | 0.04 |
| Bulk modulus, quasi-harmonic over volume (GPa) | the fit's range | 34.12 − 34.07 | 0.05 |

A value's bar is the root of the sum of the squares of its changes, and at least one in the last place that is printed.

### The polymorph's values

| At 300 K | Value | Error bar | The bar covers |
| --- | --- | --- | --- |
| Volume expansion, first order (10⁻⁶/K) | 47.1 | ±11.4 | supercell, mesh and strain; the two theories |
| Volume expansion, quasi-harmonic over volume (10⁻⁶/K) | 58.5 | ±11.4 | the two theories; the fit's range |
| Grüneisen parameter, αBV/Cv | 0.72 | ±0.18 | supercell, mesh and strain; the two theories |
| Cp (J/(K mol of atoms)) | 20.72 | ±0.15 | supercell, mesh and strain; the expansion's bar |
| Vibrational entropy (J/(K mol of atoms)) | 23.37 | ±0.01 | supercell, mesh and strain |
| Static bulk modulus (GPa) | 40.6 | ±0.1 | supercell, mesh and strain |
| Bulk modulus, quasi-harmonic over volume (GPa) | 34.1 | ±0.1 | the fit's range |
| Cp (J/(g K)) | 0.612 | ±0.004 | supercell, mesh and strain; the expansion's bar |
| Debye temperature of the hot limit, from the mean square frequency (K) | 650 | not calculated | nothing |

The linear expansion of F2 at 300 K, to first order and in 10⁻⁶/K, is:

| Run | Along a | Along b | Along c | Least principal value | Middle | Greatest |
| --- | --- | --- | --- | --- | --- | --- |
| Main | 14.3 | 13.3 | 17.1 | −0.1 | 12.6 | 34.7 |
| Repeated with other settings | 14.7 | 13.7 | 17.4 | −0.3 | 13.0 | 35.4 |

As a test, six supercells were drawn from the harmonic phonons' own distribution of displacements, with zero-point motion. This is the rms force that the harmonic constants miss in them, as a share of the whole, at the first of 100, 300 and 600 K where it passes 40%. A large share need not shift an element's mean frequency much.

| T (K) | All atoms of F2 | F | Co | Mo |
| --- | --- | --- | --- | --- |
| 600 | 38% | 41% | 45% | 33% |

No bar covers anharmonicity beyond the quasi-harmonic level or the functional's error. The potential has no spins, so magnetic order, its heat capacity and its coupling to the lattice are left out. For Co in F2 45% of the rms force isn't harmonic at 600 K, so that element's motion is rough from there. No separate long-range electric term is added to the phonons, so the splitting of longitudinal from transverse optical modes is missing at Γ and rough near it. Values above room temperature assume that the phase survives.

## Inelastic neutron scattering of polymorph F2

The phonons here are calculated in the learned interatomic potential that was used for the structure search.

A neutron that creates a phonon loses that phonon's energy, so the scattering at each momentum transfer Q maps the spectrum. For one mode of angular frequency ω and eigenvector e, the strength is |Σ b·exp(−Q·U·Q/2)·(Q·e)/√m|²·(n + 1)·ħ/(2ω). Σ runs over the primitive cell's N atoms, b is the natural element's coherent scattering length in pymatgen's table, U the atom's mean square displacement, m its mass and n the mode's occupation. The dynamical matrix is taken at Q with the atoms' positions in its phases, so e already holds the phase factor through which the atoms interfere. S(Q, E) is the sum of the strengths in an energy bin, averaged over the directions of Q, and divided by N and by the bin's width. Modes under 0.1 THz are left out.

Polymorph F2's values are those of ordering F2-1 (P1, 34 atoms) alone. It stands for 100% of the weight at 300 K, which is its own and that of any other orderings that weren't calculated and are assigned to it. It is periodic, so disorder among the sites isn't included.

### Polymorph F2

The phonons are the learned potential's, from a supercell of 408 atoms. In each of 40 shells of Q, 0.25 1/Å thick, 100 vectors were drawn at random. The table gives S(Q, E) in thousandths of fm² per meV and atom, averaged over ranges of Q in 1/Å. Empty rows are skipped. Below the optical modes the scattering comes from few of the vectors, and is the least sure. Warming fills the low modes, but its thermal factor also weakens every one-phonon line, so the warm spectrum can lie under the cold one at high energies.

| Energy (meV) | 20 K, Q 0 to 2 | 20 K, Q 2 to 4 | 20 K, Q 4 to 6 | 20 K, Q 6 to 8 | 20 K, Q 8 to 10 | 300 K, Q 2 to 10 |
| --- | --- | --- | --- | --- | --- | --- |
| 0.0 to 2.3 | 0.1 | 2.2 | 3.5 | 6.8 | 12.7 | 34.8 |
| 2.3 to 4.6 | 1.7 | 27.1 | 62.4 | 110.7 | 141.6 | 277.5 |
| 4.6 to 6.8 | 2.5 | 37.0 | 88.1 | 165.7 | 214.9 | 277.4 |
| 6.8 to 9.1 | 1.9 | 30.6 | 70.4 | 127.3 | 179.1 | 197.6 |
| 9.1 to 11.4 | 2.2 | 34.8 | 81.1 | 150.8 | 211.8 | 202.8 |
| 11.4 to 13.7 | 1.8 | 35.0 | 83.6 | 159.7 | 224.8 | 179.3 |
| 13.7 to 15.9 | 2.2 | 37.4 | 86.6 | 150.6 | 220.2 | 151.5 |
| 15.9 to 18.2 | 2.6 | 34.6 | 78.7 | 146.4 | 205.5 | 127.4 |
| 18.2 to 20.5 | 2.4 | 26.3 | 61.6 | 111.9 | 154.7 | 91.4 |
| 20.5 to 22.8 | 2.7 | 23.1 | 55.3 | 98.8 | 142.9 | 74.8 |
| 22.8 to 25.0 | 3.3 | 24.4 | 57.3 | 102.8 | 136.3 | 72.1 |
| 25.0 to 27.3 | 3.1 | 21.9 | 50.4 | 90.2 | 126.0 | 62.4 |
| 27.3 to 29.6 | 2.4 | 16.1 | 39.9 | 72.5 | 96.2 | 46.8 |
| 29.6 to 31.9 | 1.6 | 11.0 | 28.3 | 51.6 | 73.0 | 33.2 |
| 31.9 to 34.1 | 2.0 | 12.5 | 32.6 | 55.3 | 81.5 | 35.6 |
| 34.1 to 36.4 | 2.4 | 12.7 | 32.4 | 57.6 | 81.9 | 35.2 |
| 36.4 to 38.7 | 1.9 | 9.6 | 23.2 | 42.1 | 61.0 | 25.7 |
| 38.7 to 41.0 | 0.9 | 5.8 | 13.5 | 25.7 | 38.1 | 15.7 |
| 41.0 to 43.2 | 0.7 | 6.4 | 14.5 | 26.8 | 39.2 | 15.9 |
| 43.2 to 45.5 | 0.9 | 6.2 | 14.5 | 26.6 | 38.3 | 15.5 |
| 45.5 to 47.8 | 0.8 | 5.7 | 15.0 | 25.3 | 37.0 | 15.2 |
| 47.8 to 50.1 | 0.9 | 4.1 | 11.0 | 20.5 | 28.3 | 11.0 |
| 50.1 to 52.3 | 0.3 | 1.8 | 5.2 | 8.0 | 12.4 | 4.9 |
| 52.3 to 54.6 | 0.8 | 3.3 | 9.4 | 16.4 | 23.4 | 9.0 |
| 54.6 to 56.9 | 0.3 | 2.2 | 6.3 | 10.4 | 14.2 | 5.6 |
| 56.9 to 59.2 | 0.5 | 2.8 | 7.6 | 13.1 | 19.6 | 7.1 |
| 59.2 to 61.4 | 0.7 | 3.3 | 9.8 | 16.0 | 24.7 | 9.0 |
| 61.4 to 63.7 | 0.8 | 4.2 | 12.0 | 19.8 | 30.5 | 11.6 |
| 63.7 to 66.0 | 1.1 | 5.8 | 16.9 | 27.9 | 41.1 | 15.9 |
| 66.0 to 68.3 | 0.6 | 4.5 | 11.9 | 20.9 | 30.6 | 11.8 |
| 68.3 to 70.5 | 0.8 | 6.1 | 17.4 | 28.4 | 44.7 | 16.4 |
| 70.5 to 72.8 | 0.4 | 2.4 | 7.3 | 10.9 | 17.4 | 6.4 |
| 72.8 to 75.1 | 0.8 | 3.2 | 9.5 | 15.3 | 23.0 | 8.6 |
| 75.1 to 77.4 | 1.0 | 3.7 | 9.6 | 17.0 | 26.8 | 9.5 |
| 77.4 to 79.6 | 0.8 | 2.7 | 7.3 | 13.0 | 19.8 | 7.1 |
| 79.6 to 81.9 | 0.8 | 2.2 | 6.8 | 11.2 | 16.3 | 6.1 |
| 81.9 to 84.2 | 0.1 | 0.2 | 0.6 | 0.8 | 1.6 | 0.5 |
| 84.2 to 86.5 | 0.3 | 0.9 | 2.9 | 4.1 | 6.6 | 2.4 |
| 86.5 to 88.8 | 0.1 | 0.3 | 0.8 | 1.1 | 1.7 | 0.6 |

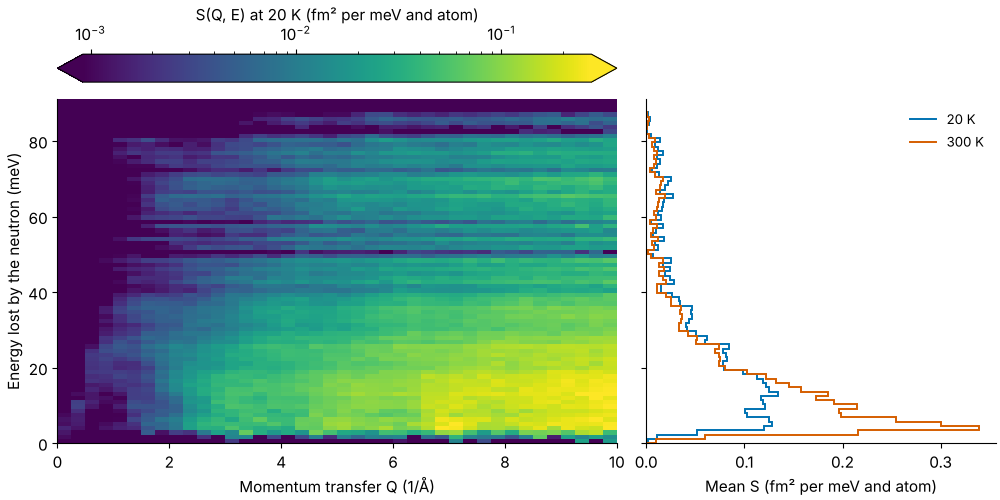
The coherent one-phonon scattering by a powder of F2 at 20 K (left, on a logarithmic scale), and its mean over Q from 2 to 10 1/Å at two temperatures (right). The speckle comes from sampling 100 vectors in each shell of Q.

These are the peaks of the mean spectrum at 20 K. A peak is a bin, 1.14 meV wide, that stands over three combined standard errors above the dip between it and any higher one. The search starts after the first bin that lies wholly above 0.1 THz, and at most the ten highest are listed.

| Energy (meV) | THz | S (fm² per meV and atom) | Standard error of S over ten batches of directions |
| --- | --- | --- | --- |
| 5.1 | 1.24 | 0.1279 | ±0.0034 |
| 13.1 | 3.16 | 0.1348 | ±0.0030 |
| 25.6 | 6.19 | 0.0848 | ±0.0015 |
| 35.8 | 8.67 | 0.0471 | ±0.0007 |
| 42.7 | 10.32 | 0.0279 | ±0.0007 |
| 46.1 | 11.14 | 0.0241 | ±0.0005 |
| 48.4 | 11.69 | 0.0252 | ±0.0007 |
| 54.0 | 13.07 | 0.0178 | ±0.0005 |
| 65.4 | 15.82 | 0.0277 | ±0.0006 |
| 70.0 | 16.92 | 0.0257 | ±0.0006 |

### Limits

As a test, six supercells were drawn from the harmonic phonons' own distribution of displacements, with zero-point motion. This is the rms force that the harmonic constants miss in them, as a share of the whole, at the first of 100, 300 and 600 K where it passes 40%. A large share need not shift an element's mean frequency much.

| T (K) | All atoms of F2 | F | Co | Mo |
| --- | --- | --- | --- | --- |
| 600 | 38% | 41% | 45% | 33% |

The bars cover the sampling alone. Incoherent scattering, absorption, scattering by several phonons and the modes' widths are left out, as is which Q and E an instrument can reach. For Co in F2 45% of the rms force isn't harmonic at 600 K, so that element's motion is rough from there. No separate long-range electric term is added to the phonons, so the splitting of longitudinal from transverse optical modes is missing at Γ and rough near it. The potential has no spins, and magnetic scattering is left out.

## Powder patterns and thermal motion of polymorph F2

DFT here is VASP in r²SCAN+rVV10.

The phonons here are calculated in the learned interatomic potential that was used for the structure search.

A powder pattern is how a laboratory would recognise the phase. The lines' places follow from the cell by Bragg's law, λ = 2d sin θ, and their strengths from the structure factor F = Σ f·exp(−2π² g·U·g)·exp(2πi g·r), summed over the atoms. Here g is the reciprocal vector of length 1/d, r an atom's place, U its tensor of mean square displacements, and f its scattering strength. For X-rays f starts at the atomic number and falls with sin θ/λ, and for neutrons it's a fixed length, which doesn't grow with the atomic number. Both come from standard tables for neutral, natural atoms. The wavelength is set to λ = 1.5406 Å (copper Kα₁) throughout.

Polymorph F2's values are those of ordering F2-1 (P1, 34 atoms) alone. It stands for 100% of the weight at 300 K, which is its own and that of any other orderings that weren't calculated and are assigned to it. It is periodic, so disorder among the sites isn't included.

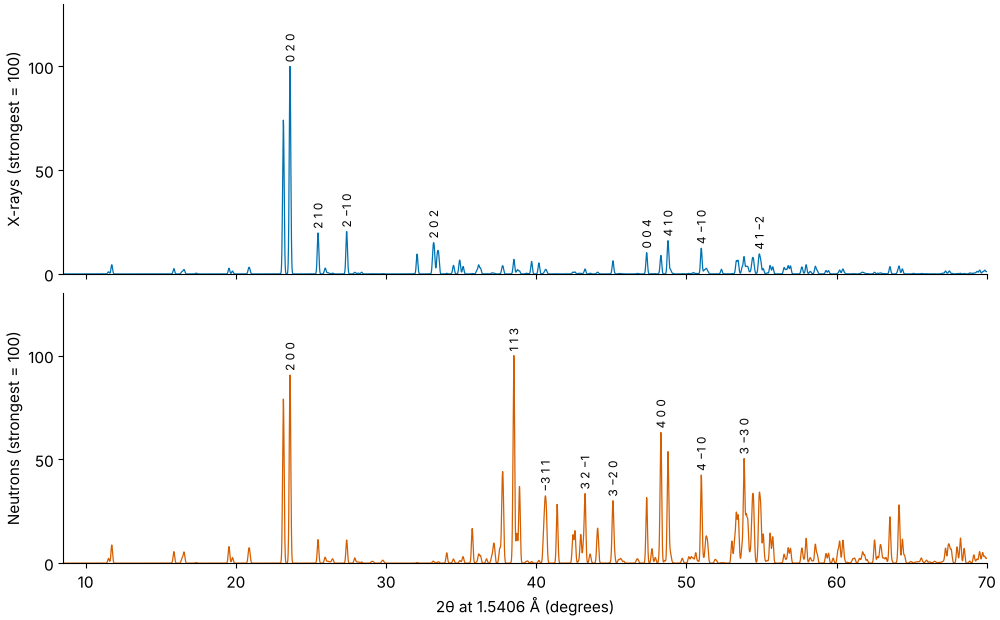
The calculated powder pattern of F2, for X-rays (top) and neutrons (bottom). Lines are given a full width of 0.12°, and some strong peaks are labelled, in the conventional cell of F2, by the reflection that adds the most at their top.

### Polymorph F2

DFT's static cell, in P1, has a = 7.516, b = 7.517 and c = 7.622 Å, with α = 89.4°, β = 89.1° and γ = 84.6°. The thermal strain comes from the learned potential's phonons in twelve strained cells. To first order it is the elastic compliance times Σ E·γ/V, where E is a mode's energy with its zero-point part, γ its Grüneisen tensor and V the volume. At 300 K that gives 0.60%, 0.57% and 0.68% along a, b and c. The cell then has a = 7.561, b = 7.560 and c = 7.673 Å, with α = 89.3°, β = 89.6° and γ = 84.9°, which is 1.9% larger in volume. The fractional coordinates are left as DFT's.

#### Thermal motion

An atom of mass m has U = Σ E·e·e*/(m·ω²), averaged over the mesh's wave vectors and summed over the branches, where E is a mode's energy with its zero-point part and e the atom's part of its eigenvector. These come from the learned potential's harmonic phonons, on a mesh of 8×8×8. A finite mesh misses a little of the longest waves' motion. At 300 K the distinct sites have the following, in Å², with B = 8π²U for the mean.

| Element and Wyckoff letter | x | y | z | Least U | Middle | Greatest | Mean U | B |
| --- | --- | --- | --- | --- | --- | --- | --- | --- |
| F a | 0.2432 | 0.3581 | 0.3433 | 0.0065 | 0.0104 | 0.0238 | 0.0136 | 1.07 |
| F a | 0.9949 | 0.1425 | 0.4829 | 0.0069 | 0.0155 | 0.0224 | 0.0149 | 1.18 |
| F a | 0.0373 | 0.4478 | 0.6537 | 0.0088 | 0.0135 | 0.0186 | 0.0137 | 1.08 |
| F a | 0.8020 | 0.9358 | 0.9398 | 0.0060 | 0.0158 | 0.0237 | 0.0152 | 1.20 |
| F a | 0.9191 | 0.3314 | 0.1810 | 0.0088 | 0.0152 | 0.0234 | 0.0158 | 1.25 |
| F a | 0.9512 | 0.6376 | 0.3501 | 0.0075 | 0.0132 | 0.0257 | 0.0155 | 1.22 |
| F a | 0.1275 | 0.9119 | 0.1455 | 0.0068 | 0.0129 | 0.0345 | 0.0181 | 1.43 |
| F a | 0.8048 | 0.9529 | 0.3106 | 0.0071 | 0.0154 | 0.0214 | 0.0147 | 1.16 |
| F a | 0.5215 | 0.2127 | 0.9432 | 0.0060 | 0.0167 | 0.0237 | 0.0155 | 1.22 |
| F a | 0.4984 | 0.9062 | 0.1428 | 0.0093 | 0.0137 | 0.0180 | 0.0137 | 1.08 |
| F a | 0.0107 | 0.1403 | 0.8608 | 0.0060 | 0.0149 | 0.0266 | 0.0158 | 1.25 |
| F a | 0.5134 | 0.5457 | 0.1478 | 0.0064 | 0.0107 | 0.0353 | 0.0175 | 1.38 |
| F a | 0.0002 | 0.8317 | 0.6438 | 0.0068 | 0.0135 | 0.0279 | 0.0160 | 1.27 |
| F a | 0.2412 | 0.3792 | 0.9858 | 0.0074 | 0.0110 | 0.0302 | 0.0162 | 1.28 |
| F a | 0.5664 | 0.6988 | 0.8230 | 0.0070 | 0.0122 | 0.0278 | 0.0157 | 1.24 |
| F a | 0.6084 | 0.0251 | 0.6164 | 0.0093 | 0.0152 | 0.0222 | 0.0156 | 1.23 |
| F a | 0.9655 | 0.6504 | 0.9776 | 0.0070 | 0.0112 | 0.0270 | 0.0151 | 1.19 |
| F a | 0.7280 | 0.4158 | 0.8616 | 0.0063 | 0.0148 | 0.0265 | 0.0159 | 1.25 |
| F a | 0.2933 | 0.9730 | 0.8230 | 0.0069 | 0.0124 | 0.0255 | 0.0149 | 1.18 |
| F a | 0.7169 | 0.4045 | 0.4908 | 0.0059 | 0.0134 | 0.0173 | 0.0122 | 0.96 |
| F a | 0.2571 | 0.6618 | 0.8490 | 0.0062 | 0.0138 | 0.1256 | 0.0486 | 3.83 |
| F a | 0.5447 | 0.2298 | 0.3044 | 0.0059 | 0.0138 | 0.0166 | 0.0121 | 0.96 |
| F a | 0.2758 | 0.6631 | 0.4244 | 0.0067 | 0.0142 | 0.1006 | 0.0405 | 3.20 |
| F a | 0.5889 | 0.7027 | 0.4484 | 0.0064 | 0.0108 | 0.0244 | 0.0139 | 1.10 |
| F a | 0.3068 | 0.9956 | 0.4358 | 0.0077 | 0.0132 | 0.0264 | 0.0158 | 1.25 |
| F a | 0.4141 | 0.3961 | 0.6477 | 0.0063 | 0.0114 | 0.0293 | 0.0157 | 1.24 |
| Co a | 0.5494 | 0.9579 | 0.8785 | 0.0064 | 0.0065 | 0.0105 | 0.0078 | 0.62 |
| Co a | 0.0647 | 0.8803 | 0.3968 | 0.0068 | 0.0087 | 0.0092 | 0.0082 | 0.65 |
| Co a | 0.9844 | 0.3941 | 0.9196 | 0.0063 | 0.0067 | 0.0098 | 0.0076 | 0.60 |
| Mo a | 0.4670 | 0.4764 | 0.4006 | 0.0048 | 0.0053 | 0.0064 | 0.0055 | 0.43 |
| Mo a | 0.0627 | 0.8762 | 0.8937 | 0.0046 | 0.0057 | 0.0062 | 0.0055 | 0.43 |
| Mo a | 0.5575 | 0.9670 | 0.3776 | 0.0051 | 0.0061 | 0.0092 | 0.0068 | 0.54 |
| Mo a | 0.4658 | 0.4720 | 0.8963 | 0.0047 | 0.0055 | 0.0062 | 0.0055 | 0.43 |
| Mo a | 0.9792 | 0.3900 | 0.4177 | 0.0052 | 0.0060 | 0.0084 | 0.0065 | 0.51 |

| T (K) | Mean U of F | Mean U of Co | Mean U of Mo |
| --- | --- | --- | --- |
| 0 | 0.0044 | 0.0018 | 0.0011 |
| 100 | 0.0072 | 0.0031 | 0.0023 |
| 200 | 0.0121 | 0.0054 | 0.0041 |
| 300 | 0.0174 | 0.0079 | 0.0060 |
| 400 | 0.0228 | 0.0104 | 0.0079 |
| 600 | 0.0337 | 0.0154 | 0.0117 |
| 900 | 0.0503 | 0.0230 | 0.0175 |

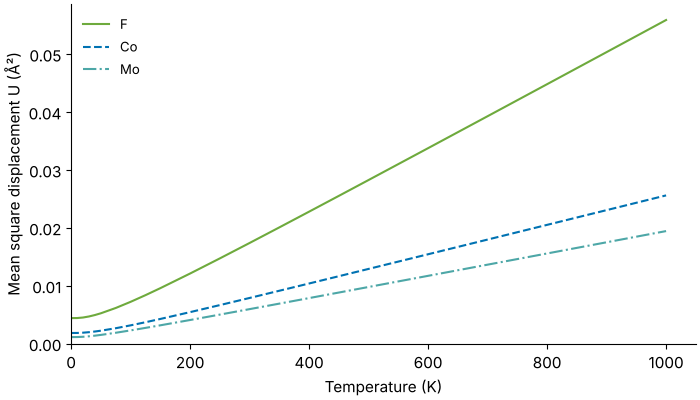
The harmonic mean square displacement along one direction in F2, averaged over directions and over each element's atoms. What remains at 0 K is zero-point motion.

#### The strongest X-ray line, worked through

For 0 0 2, d = 3.8363 Å, so 2θ = 23.17° and sin θ/λ = 0.1303 per Å. Each element's sum is over its atoms in the calculated cell of 34, and holds their phases and thermal factors.

| Element | f (electrons) | Sum, real part | Imaginary part |
| --- | --- | --- | --- |
| F | 7.87 | 1.125 | −3.969 |
| Co | 23.62 | 0.835 | −2.776 |
| Mo | 36.99 | 1.346 | −4.700 |

Adding f times each sum gives |F| = 281.8 electrons. The line's strength is |F|² times the number of equivalent reflections, 2, times the Lorentz and polarisation factor (1 + cos²2θ)/(sin²θ·cos θ) = 46.7. Neutrons have the same form without the factor 1 + cos²2θ.

#### Lines

From 2θ = 3.1° to 70°, 229 distinct reflections reach 1% of the strongest for X-rays or for neutrons. These are the 150 strongest. Reflections that overlap are listed apart.

| h k l | d (Å) | 2θ (°) | Equivalents | X-ray F (electrons) | X-ray strength (strongest = 100) | Neutron F (fm) | Neutron strength (strongest = 100) |
| --- | --- | --- | --- | --- | --- | --- | --- |
| 1 0 0 | 7.5316 | 11.74 | 2 | 23.8 | 2.9 | 7.5 | 4.5 |
| 0 1 0 | 7.5300 | 11.74 | 2 | 24.8 | 3.1 | 7.8 | 4.8 |
| 1 1 0 | 5.5775 | 15.88 | 2 | 35.5 | 3.5 | 11.6 | 5.9 |
| 1 0 −1 | 5.3595 | 16.53 | 2 | 23.3 | 1.4 | 8.1 | 2.6 |
| 0 1 −1 | 5.3454 | 16.57 | 2 | 26.2 | 1.7 | 9.4 | 3.5 |
| 1 1 1 | 4.5380 | 19.55 | 2 | 45.6 | 3.7 | 17.1 | 8.5 |
| 1 1 −1 | 4.4854 | 19.78 | 2 | 32.7 | 1.9 | 10.1 | 2.9 |
| −1 1 1 | 4.2565 | 20.85 | 2 | 41.8 | 2.7 | 13.6 | 4.8 |
| 1 −1 1 | 4.2430 | 20.92 | 2 | 41.6 | 2.7 | 14.0 | 5.0 |
| 0 0 2 | 3.8363 | 23.17 | 2 | 281.8 | 100.0 | 63.4 | 84.0 |
| 2 0 0 | 3.7658 | 23.61 | 2 | 236.1 | 67.5 | 49.1 | 48.6 |
| 0 2 0 | 3.7650 | 23.61 | 2 | 236.4 | 67.6 | 48.7 | 47.8 |
| 2 1 0 | 3.4940 | 25.47 | 2 | 114.6 | 13.5 | 18.7 | 6.1 |
| 1 2 0 | 3.4935 | 25.48 | 2 | 112.7 | 13.1 | 18.5 | 5.9 |
| 2 −1 0 | 3.2549 | 27.38 | 2 | 125.3 | 13.9 | 19.8 | 6.0 |
| 1 −2 0 | 3.2545 | 27.38 | 2 | 124.1 | 13.6 | 19.7 | 5.9 |
| 2 2 0 | 2.7887 | 32.07 | 2 | 142.9 | 12.9 | 5.4 | 0.3 |
| 0 2 2 | 2.7018 | 33.13 | 2 | 155.3 | 14.2 | 9.3 | 0.9 |
| 2 0 2 | 2.6952 | 33.21 | 2 | 156.0 | 14.2 | 5.5 | 0.3 |
| 2 0 −2 | 2.6797 | 33.41 | 2 | 138.3 | 11.0 | 5.3 | 0.3 |
| 0 2 −2 | 2.6727 | 33.50 | 2 | 142.3 | 11.6 | 7.9 | 0.6 |
| 2 2 1 | 2.6314 | 34.04 | 2 | 27.2 | 0.4 | 22.9 | 5.3 |
| 1 2 2 | 2.5995 | 34.47 | 2 | 75.7 | 3.1 | 11.8 | 1.4 |
| 2 1 2 | 2.5966 | 34.51 | 2 | 73.3 | 2.9 | 9.6 | 0.9 |
| 2 1 −2 | 2.5700 | 34.88 | 2 | 98.7 | 5.1 | 6.4 | 0.4 |
| 1 2 −2 | 2.5668 | 34.93 | 2 | 95.4 | 4.8 | 10.2 | 1.0 |
| 2 −2 0 | 2.5521 | 35.14 | 2 | 96.7 | 4.8 | 18.2 | 3.2 |
| 3 0 0 | 2.5105 | 35.74 | 2 | 17.3 | 0.2 | 30.8 | 8.8 |
| 0 3 0 | 2.5100 | 35.74 | 2 | 17.4 | 0.2 | 31.4 | 9.1 |
| −2 1 2 | 2.4816 | 36.17 | 2 | 89.1 | 3.9 | 21.2 | 4.1 |
| 1 −2 2 | 2.4734 | 36.29 | 2 | 86.8 | 3.6 | 20.3 | 3.7 |
| 1 0 −3 | 2.4175 | 37.16 | 2 | 19.0 | 0.2 | 25.3 | 5.5 |
| 0 1 −3 | 2.4138 | 37.22 | 2 | 27.4 | 0.3 | 25.9 | 5.7 |
| 0 3 1 | 2.3932 | 37.55 | 2 | 10.9 | 0.1 | 22.3 | 4.2 |
| 3 0 1 | 2.3901 | 37.60 | 2 | 8.7 | 0.0 | 22.7 | 4.3 |
| 3 0 −1 | 2.3820 | 37.74 | 2 | 88.3 | 3.4 | 60.1 | 30.2 |
| 0 3 −1 | 2.3780 | 37.80 | 2 | 85.3 | 3.2 | 57.6 | 27.6 |
| 1 3 1 | 2.3398 | 38.44 | 2 | 15.8 | 0.1 | 23.0 | 4.3 |
| 3 1 1 | 2.3379 | 38.47 | 2 | 21.3 | 0.2 | 26.8 | 5.8 |
| 1 1 3 | 2.3357 | 38.51 | 2 | 148.2 | 9.3 | 111.5 | 100.0 |
| 3 1 −1 | 2.3256 | 38.69 | 2 | 43.5 | 0.8 | 31.9 | 8.1 |
| 1 3 −1 | 2.3230 | 38.73 | 2 | 44.3 | 0.8 | 32.2 | 8.3 |
| 1 1 −3 | 2.3141 | 38.89 | 2 | 66.6 | 1.8 | 70.3 | 39.1 |
| 2 2 2 | 2.2690 | 39.69 | 2 | 143.2 | 8.1 | 10.5 | 0.8 |
| 2 2 −2 | 2.2427 | 40.18 | 2 | 136.5 | 7.2 | 13.7 | 1.4 |
| −1 3 1 | 2.2262 | 40.49 | 2 | 33.5 | 0.4 | 40.4 | 12.0 |
| 3 −1 1 | 2.2227 | 40.55 | 2 | 23.9 | 0.2 | 35.2 | 9.1 |
| −3 1 1 | 2.2202 | 40.60 | 2 | 73.4 | 2.0 | 53.8 | 21.2 |
| 1 −3 1 | 2.2161 | 40.68 | 2 | 71.4 | 1.9 | 53.4 | 20.8 |
| 3 2 0 | 2.1796 | 41.39 | 2 | 4.6 | 0.0 | 45.1 | 14.4 |
| 2 3 0 | 2.1794 | 41.40 | 2 | 11.6 | 0.0 | 47.2 | 15.7 |
| −2 2 2 | 2.1282 | 42.44 | 2 | 58.4 | 1.2 | 44.7 | 13.5 |
| 2 −2 2 | 2.1215 | 42.58 | 2 | 60.7 | 1.2 | 46.9 | 14.8 |
| 2 3 1 | 2.1035 | 42.96 | 2 | 16.9 | 0.1 | 31.3 | 6.5 |
| 3 2 1 | 2.1029 | 42.98 | 2 | 20.8 | 0.1 | 32.2 | 6.9 |
| 3 0 −2 | 2.0952 | 43.14 | 2 | 33.3 | 0.4 | 36.8 | 8.9 |
| 3 2 −1 | 2.0905 | 43.24 | 2 | 64.5 | 1.4 | 43.9 | 12.6 |
| 0 3 −2 | 2.0901 | 43.25 | 2 | 38.8 | 0.5 | 38.8 | 9.9 |
| 2 3 −1 | 2.0895 | 43.26 | 2 | 65.8 | 1.4 | 44.3 | 12.8 |
| 2 1 3 | 2.0740 | 43.60 | 2 | 31.4 | 0.3 | 19.8 | 2.5 |
| 2 1 −3 | 2.0537 | 44.06 | 2 | 28.7 | 0.3 | 37.7 | 9.0 |
| 1 2 −3 | 2.0513 | 44.11 | 2 | 35.6 | 0.4 | 42.1 | 11.2 |
| −2 1 3 | 2.0107 | 45.05 | 2 | 32.2 | 0.3 | 27.0 | 4.5 |
| 3 −2 0 | 2.0084 | 45.11 | 2 | 117.9 | 4.1 | 49.0 | 14.6 |
| 2 −3 0 | 2.0082 | 45.11 | 2 | 118.6 | 4.2 | 48.2 | 14.1 |
| 1 −2 3 | 2.0042 | 45.20 | 2 | 33.1 | 0.3 | 28.2 | 4.8 |
| 0 0 4 | 1.9182 | 47.35 | 2 | 227.9 | 13.8 | 77.4 | 33.5 |
| 2 3 2 | 1.9054 | 47.69 | 2 | 21.8 | 0.1 | 27.4 | 4.1 |
| 3 2 2 | 1.9043 | 47.72 | 2 | 10.8 | 0.0 | 25.3 | 3.5 |
| 2 2 3 | 1.8965 | 47.93 | 2 | 28.8 | 0.2 | 23.0 | 2.9 |
| 2 3 −2 | 1.8847 | 48.25 | 2 | 39.1 | 0.4 | 22.8 | 2.8 |
| 4 0 0 | 1.8829 | 48.30 | 2 | 152.0 | 5.9 | 77.6 | 32.6 |
| 0 4 0 | 1.8825 | 48.31 | 2 | 153.5 | 6.0 | 77.6 | 32.6 |
| 4 1 0 | 1.8659 | 48.76 | 2 | 206.5 | 10.6 | 72.7 | 28.1 |
| 1 4 0 | 1.8655 | 48.78 | 2 | 203.5 | 10.3 | 71.2 | 27.0 |
| 0 1 4 | 1.8636 | 48.83 | 2 | 76.4 | 1.4 | 27.5 | 4.0 |
| 1 0 4 | 1.8614 | 48.89 | 2 | 66.1 | 1.1 | 23.9 | 3.0 |
| 3 3 0 | 1.8592 | 48.95 | 2 | 91.3 | 2.1 | 24.7 | 3.2 |
| 3 3 1 | 1.8120 | 50.32 | 2 | 21.8 | 0.1 | 24.2 | 3.0 |
| 3 3 −1 | 1.8018 | 50.62 | 2 | 26.7 | 0.2 | 28.5 | 4.1 |
| 4 −1 0 | 1.7898 | 50.98 | 2 | 194.4 | 8.5 | 68.4 | 23.1 |
| 1 −4 0 | 1.7895 | 50.99 | 2 | 191.3 | 8.2 | 66.4 | 21.7 |
| 3 0 −3 | 1.7865 | 51.08 | 2 | 40.7 | 0.4 | 23.3 | 2.7 |
| −3 2 2 | 1.7802 | 51.28 | 2 | 68.7 | 1.0 | 23.5 | 2.7 |
| 1 3 3 | 1.7792 | 51.31 | 2 | 54.6 | 0.7 | 41.6 | 8.5 |
| 3 1 3 | 1.7764 | 51.40 | 2 | 50.8 | 0.6 | 39.1 | 7.5 |
| 2 −3 2 | 1.7751 | 51.44 | 2 | 70.2 | 1.1 | 24.0 | 2.8 |
| −1 3 3 | 1.7256 | 53.02 | 2 | 31.0 | 0.2 | 49.4 | 11.3 |
| 3 −1 3 | 1.7204 | 53.20 | 2 | 27.3 | 0.2 | 46.6 | 10.0 |
| −3 1 3 | 1.7170 | 53.31 | 2 | 47.5 | 0.5 | 39.1 | 7.0 |
| 0 2 4 | 1.7167 | 53.32 | 2 | 192.6 | 7.5 | 61.5 | 17.4 |
| 2 0 4 | 1.7132 | 53.44 | 2 | 199.2 | 8.0 | 65.0 | 19.3 |
| 1 −3 3 | 1.7116 | 53.50 | 2 | 46.3 | 0.4 | 39.3 | 7.1 |
| 2 0 −4 | 1.7053 | 53.71 | 2 | 141.6 | 4.0 | 41.1 | 7.7 |
| 0 2 −4 | 1.7017 | 53.83 | 2 | 147.5 | 4.3 | 42.3 | 8.1 |
| 3 −3 0 | 1.7014 | 53.84 | 2 | 183.8 | 6.7 | 98.9 | 44.2 |
| 0 4 2 | 1.6973 | 53.98 | 2 | 146.9 | 4.3 | 68.3 | 21.0 |
| 4 0 2 | 1.6941 | 54.09 | 2 | 146.3 | 4.2 | 66.3 | 19.7 |
| 1 2 4 | 1.6905 | 54.22 | 2 | 63.6 | 0.8 | 26.9 | 3.2 |
| 2 1 4 | 1.6888 | 54.27 | 2 | 55.8 | 0.6 | 24.1 | 2.6 |
| 4 0 −2 | 1.6865 | 54.36 | 2 | 90.0 | 1.6 | 40.1 | 7.2 |
| 1 4 2 | 1.6858 | 54.38 | 2 | 177.1 | 6.1 | 64.5 | 18.5 |
| 4 1 2 | 1.6835 | 54.46 | 2 | 177.3 | 6.1 | 65.7 | 19.1 |
| 0 4 −2 | 1.6828 | 54.48 | 2 | 99.6 | 1.9 | 44.6 | 8.8 |
| 3 3 2 | 1.6812 | 54.54 | 2 | 71.0 | 1.0 | 26.4 | 3.1 |
| 2 1 −4 | 1.6742 | 54.79 | 2 | 123.8 | 2.9 | 33.4 | 4.9 |
| 4 1 −2 | 1.6725 | 54.85 | 2 | 202.3 | 7.8 | 75.1 | 24.7 |
| 1 2 −4 | 1.6725 | 54.85 | 2 | 114.8 | 2.5 | 31.7 | 4.4 |
| 1 4 −2 | 1.6697 | 54.95 | 2 | 199.0 | 7.5 | 75.0 | 24.6 |
| 3 3 −2 | 1.6650 | 55.11 | 2 | 134.1 | 3.4 | 58.0 | 14.6 |
| −2 1 4 | 1.6523 | 55.57 | 2 | 163.0 | 4.9 | 57.1 | 14.0 |
| 1 −2 4 | 1.6476 | 55.75 | 2 | 155.0 | 4.4 | 53.6 | 12.3 |
| −1 4 2 | 1.6273 | 56.51 | 2 | 127.1 | 2.9 | 23.1 | 2.2 |
| 4 −1 2 | 1.6238 | 56.64 | 2 | 125.7 | 2.8 | 20.0 | 1.7 |
| −4 1 2 | 1.6202 | 56.78 | 2 | 173.6 | 5.3 | 43.3 | 7.8 |
| 1 −4 2 | 1.6162 | 56.93 | 2 | 172.0 | 5.2 | 42.7 | 7.5 |
| 2 4 2 | 1.5974 | 57.66 | 2 | 122.0 | 2.5 | 32.6 | 4.3 |
| 4 2 2 | 1.5962 | 57.71 | 2 | 122.9 | 2.6 | 32.5 | 4.3 |
| 2 2 4 | 1.5895 | 57.97 | 2 | 187.2 | 5.9 | 53.9 | 11.7 |
| 4 3 0 | 1.5745 | 58.58 | 2 | 122.5 | 2.5 | 33.7 | 4.5 |
| 3 4 0 | 1.5744 | 58.58 | 2 | 121.6 | 2.4 | 35.1 | 4.9 |
| 2 2 −4 | 1.5714 | 58.71 | 2 | 115.8 | 2.2 | 33.4 | 4.4 |
| −3 3 2 | 1.5573 | 59.29 | 2 | 118.0 | 2.2 | 35.5 | 4.9 |
| 3 −3 2 | 1.5533 | 59.46 | 2 | 115.9 | 2.1 | 36.1 | 5.1 |
| 4 3 −1 | 1.5389 | 60.07 | 2 | 39.0 | 0.2 | 29.9 | 3.4 |
| 3 4 −1 | 1.5385 | 60.09 | 2 | 32.5 | 0.2 | 27.2 | 2.8 |
| −2 2 4 | 1.5359 | 60.20 | 2 | 127.4 | 2.5 | 53.3 | 10.8 |
| 2 −2 4 | 1.5308 | 60.42 | 2 | 133.5 | 2.7 | 53.1 | 10.7 |
| 4 1 −3 | 1.5014 | 61.73 | 2 | 21.9 | 0.1 | 32.7 | 3.9 |
| 1 4 −3 | 1.4986 | 61.87 | 2 | 18.8 | 0.1 | 32.8 | 3.9 |
| 1 1 5 | 1.4842 | 62.53 | 2 | 62.8 | 0.6 | 52.3 | 9.8 |
| 5 0 −1 | 1.4765 | 62.89 | 2 | 56.1 | 0.4 | 43.3 | 6.7 |
| 0 5 −1 | 1.4748 | 62.98 | 2 | 53.8 | 0.4 | 40.3 | 5.8 |
| 3 4 2 | 1.4631 | 63.54 | 2 | 134.3 | 2.5 | 59.2 | 12.3 |
| 4 3 2 | 1.4626 | 63.56 | 2 | 132.0 | 2.4 | 57.3 | 11.5 |
| 4 3 −2 | 1.4507 | 64.14 | 2 | 141.8 | 2.7 | 68.2 | 16.1 |
| 3 4 −2 | 1.4501 | 64.17 | 2 | 134.5 | 2.4 | 65.1 | 14.6 |
| 4 −3 0 | 1.4461 | 64.37 | 2 | 112.5 | 1.7 | 43.4 | 6.5 |
| 3 −4 0 | 1.4460 | 64.38 | 2 | 109.0 | 1.6 | 40.7 | 5.7 |
| −2 3 4 | 1.3910 | 67.25 | 2 | 126.3 | 1.9 | 47.8 | 7.4 |
| −2 1 5 | 1.3879 | 67.43 | 2 | 35.2 | 0.1 | 39.5 | 5.0 |
| 3 −2 4 | 1.3863 | 67.51 | 2 | 123.9 | 1.8 | 46.5 | 7.0 |
| 1 −2 5 | 1.3843 | 67.62 | 2 | 36.9 | 0.2 | 42.8 | 5.9 |
| −2 4 3 | 1.3772 | 68.02 | 2 | 51.5 | 0.3 | 51.0 | 8.3 |
| 4 −2 3 | 1.3732 | 68.24 | 2 | 57.0 | 0.4 | 55.1 | 9.6 |
| −4 2 3 | 1.3729 | 68.26 | 2 | 14.8 | 0.0 | 31.9 | 3.2 |
| 4 4 −1 | 1.3689 | 68.49 | 2 | 49.5 | 0.3 | 38.6 | 4.7 |
| 2 −4 3 | 1.3687 | 68.50 | 2 | 21.6 | 0.1 | 30.3 | 2.9 |
| 2 2 5 | 1.3515 | 69.50 | 2 | 28.2 | 0.1 | 29.6 | 2.7 |
| 4 0 4 | 1.3476 | 69.73 | 2 | 109.1 | 1.3 | 33.4 | 3.4 |

### Limits

As a test, six supercells were drawn from the harmonic phonons' own distribution of displacements, with zero-point motion. This is the rms force that the harmonic constants miss in them, as a share of the whole, at the first of 100, 300 and 600 K where it passes 40%. A large share need not shift an element's mean frequency much.

| T (K) | All atoms of F2 | F | Co | Mo |
| --- | --- | --- | --- | --- |
| 600 | 38% | 41% | 45% | 33% |

Texture, absorption, anomalous scattering and diffuse scattering are left out. Each ordering is periodic, so lines that come only from its order would be weaker, broader or absent in a disordered sample. The neutron pattern is the nuclei's alone, with no magnetic lines. For Co in F2 45% of the rms force isn't harmonic at 600 K, so that element's motion is rough from there. No separate long-range electric term is added to the phonons, so the splitting of longitudinal from transverse optical modes is missing at Γ and rough near it. Fluorescence from Co would raise the background at this wavelength (copper Kα₁).



Further known sources of error: the mesh of k-points or wave vectors.

## Local structure and the atoms' vibrations of polymorph F2

The phonons here are calculated in the learned interatomic potential that was used for the structure search.

Total scattering and X-ray absorption fine structure see distances between atoms, blurred by vibration. Neighbours tend to move together, so the blur is less than their separate motions would give. For two atoms joined by the unit vector d, the mean square relative displacement is σ² = d·U₁·d + d·U₂·d − 2⟨(d·u₁)(d·u₂)⟩, where U is an atom's own mean square displacement and the last term is summed over all the phonons with their phases.

Polymorph F2's values are those of ordering F2-1 (P1, 34 atoms) alone. It stands for 100% of the weight at 300 K, which is its own and that of any other orderings that weren't calculated and are assigned to it. It is periodic, so disorder among the sites isn't included.

### Polymorph F2

The phonons are the learned potential's, from a supercell of 408 atoms and a mesh of 8×8×8 wave vectors. Distances are those of its static structure, with no thermal expansion.

#### Near contacts

Each row is a set of contacts that symmetry makes equal, in the first shell of its two elements. Two elements are listed if their shortest distance is within 1.25 times the larger of their nearest-neighbour distances. A shell ends at the widest gap in their distances that begins within 1.35 times the shortest. σ² is in Å². The last column is the share of the two atoms' separate motion at 300 K that their moving together removes.

| Pair | Length (Å) | In the primitive cell | σ² at 20 K | σ² at 100 K | σ² at 200 K | σ² at 300 K | σ² at 450 K | σ² at 600 K | Correlation |
| --- | --- | --- | --- | --- | --- | --- | --- | --- | --- |
| F–F | 2.335 | 1 | 0.0043 | 0.0043 | 0.0050 | 0.0060 | 0.0079 | 0.0101 | 77% |
| F–F | 2.344 | 1 | 0.0043 | 0.0044 | 0.0051 | 0.0063 | 0.0084 | 0.0106 | 74% |
| F–F | 2.345 | 1 | 0.0043 | 0.0044 | 0.0051 | 0.0062 | 0.0082 | 0.0104 | 76% |
| F–F | 2.345 | 1 | 0.0043 | 0.0044 | 0.0052 | 0.0063 | 0.0084 | 0.0107 | 73% |
| F–F | 2.345 | 1 | 0.0042 | 0.0043 | 0.0050 | 0.0061 | 0.0081 | 0.0102 | 70% |
| F–F | 2.348 | 1 | 0.0043 | 0.0044 | 0.0051 | 0.0062 | 0.0082 | 0.0104 | 75% |
| F–F | 2.353 | 1 | 0.0043 | 0.0045 | 0.0054 | 0.0067 | 0.0090 | 0.0115 | 66% |
| F–F | 2.358 | 1 | 0.0043 | 0.0044 | 0.0052 | 0.0063 | 0.0084 | 0.0107 | 70% |
| F–F | 2.360 | 1 | 0.0044 | 0.0046 | 0.0054 | 0.0066 | 0.0089 | 0.0113 | 73% |
| F–F | 2.361 | 1 | 0.0044 | 0.0046 | 0.0055 | 0.0069 | 0.0093 | 0.0118 | 66% |
| F–F | 2.361 | 1 | 0.0043 | 0.0045 | 0.0052 | 0.0064 | 0.0085 | 0.0109 | 71% |
| F–F | 2.363 | 1 | 0.0044 | 0.0046 | 0.0055 | 0.0068 | 0.0091 | 0.0116 | 71% |
| F–F | 2.379 | 1 | 0.0044 | 0.0045 | 0.0052 | 0.0064 | 0.0085 | 0.0108 | 73% |
| F–F | 2.382 | 1 | 0.0044 | 0.0046 | 0.0054 | 0.0066 | 0.0088 | 0.0113 | 73% |
| F–F | 2.382 | 1 | 0.0047 | 0.0048 | 0.0057 | 0.0071 | 0.0096 | 0.0122 | 71% |
| Co–F | 1.979 | 1 | 0.0028 | 0.0029 | 0.0034 | 0.0041 | 0.0055 | 0.0070 | 72% |
| Co–F | 1.982 | 1 | 0.0028 | 0.0029 | 0.0034 | 0.0042 | 0.0056 | 0.0071 | 71% |
| Co–F | 1.988 | 1 | 0.0030 | 0.0031 | 0.0037 | 0.0047 | 0.0063 | 0.0081 | 66% |
| Co–F | 1.989 | 1 | 0.0030 | 0.0031 | 0.0038 | 0.0047 | 0.0064 | 0.0082 | 67% |
| Co–F | 1.997 | 1 | 0.0030 | 0.0032 | 0.0039 | 0.0048 | 0.0065 | 0.0084 | 67% |
| Co–F | 1.997 | 1 | 0.0030 | 0.0032 | 0.0039 | 0.0048 | 0.0065 | 0.0084 | 68% |
| Co–F | 2.009 | 1 | 0.0031 | 0.0033 | 0.0041 | 0.0052 | 0.0070 | 0.0090 | 65% |
| Co–F | 2.011 | 1 | 0.0031 | 0.0033 | 0.0041 | 0.0052 | 0.0071 | 0.0092 | 65% |
| Co–F | 2.017 | 1 | 0.0032 | 0.0034 | 0.0042 | 0.0054 | 0.0073 | 0.0094 | 66% |
| Co–F | 2.020 | 1 | 0.0032 | 0.0034 | 0.0042 | 0.0054 | 0.0073 | 0.0094 | 66% |
| Co–F | 2.076 | 1 | 0.0035 | 0.0039 | 0.0051 | 0.0067 | 0.0094 | 0.0121 | 67% |
| Co–F | 2.081 | 1 | 0.0036 | 0.0039 | 0.0052 | 0.0068 | 0.0094 | 0.0123 | 66% |
| Co–F | 2.082 | 1 | 0.0036 | 0.0040 | 0.0052 | 0.0069 | 0.0096 | 0.0124 | 66% |
| Co–F | 2.084 | 1 | 0.0036 | 0.0039 | 0.0052 | 0.0068 | 0.0096 | 0.0124 | 65% |
| Co–F | 2.095 | 1 | 0.0039 | 0.0044 | 0.0062 | 0.0083 | 0.0117 | 0.0153 | 52% |
| Co–F | 2.096 | 1 | 0.0039 | 0.0045 | 0.0063 | 0.0084 | 0.0119 | 0.0156 | 51% |
| Co–F | 2.113 | 1 | 0.0041 | 0.0047 | 0.0066 | 0.0088 | 0.0126 | 0.0164 | 51% |
| Co–F | 2.113 | 1 | 0.0041 | 0.0047 | 0.0067 | 0.0090 | 0.0128 | 0.0168 | 50% |
| Co–F | 2.203 | 1 | 0.0046 | 0.0062 | 0.0096 | 0.0135 | 0.0195 | 0.0257 | 19% |
| Mo–F | 1.901 | 1 | 0.0018 | 0.0018 | 0.0019 | 0.0021 | 0.0026 | 0.0031 | 85% |
| Mo–F | 1.901 | 1 | 0.0018 | 0.0018 | 0.0019 | 0.0021 | 0.0026 | 0.0031 | 86% |
| Mo–F | 1.906 | 1 | 0.0019 | 0.0019 | 0.0021 | 0.0024 | 0.0029 | 0.0036 | 80% |
| Mo–F | 1.908 | 1 | 0.0018 | 0.0018 | 0.0019 | 0.0022 | 0.0026 | 0.0032 | 84% |
| Mo–F | 1.909 | 1 | 0.0018 | 0.0018 | 0.0019 | 0.0022 | 0.0027 | 0.0032 | 85% |
| Mo–F | 1.918 | 1 | 0.0019 | 0.0019 | 0.0020 | 0.0022 | 0.0027 | 0.0033 | 87% |
| Mo–F | 1.920 | 1 | 0.0019 | 0.0019 | 0.0020 | 0.0022 | 0.0027 | 0.0033 | 87% |
| Mo–F | 1.926 | 1 | 0.0019 | 0.0019 | 0.0020 | 0.0022 | 0.0028 | 0.0034 | 86% |
| Mo–F | 1.926 | 1 | 0.0019 | 0.0019 | 0.0020 | 0.0022 | 0.0028 | 0.0034 | 87% |
| Mo–F | 1.972 | 1 | 0.0021 | 0.0022 | 0.0023 | 0.0027 | 0.0034 | 0.0043 | 76% |
| Mo–F | 1.975 | 1 | 0.0021 | 0.0022 | 0.0024 | 0.0027 | 0.0035 | 0.0044 | 78% |
| Mo–F | 1.978 | 1 | 0.0022 | 0.0022 | 0.0024 | 0.0028 | 0.0036 | 0.0044 | 75% |
| Mo–F | 1.981 | 1 | 0.0022 | 0.0022 | 0.0024 | 0.0028 | 0.0036 | 0.0045 | 76% |
| Mo–F | 1.981 | 1 | 0.0022 | 0.0022 | 0.0024 | 0.0028 | 0.0036 | 0.0045 | 80% |
| Mo–F | 1.984 | 1 | 0.0022 | 0.0022 | 0.0024 | 0.0029 | 0.0037 | 0.0046 | 78% |
| Mo–F | 1.986 | 1 | 0.0022 | 0.0023 | 0.0025 | 0.0029 | 0.0037 | 0.0047 | 78% |
| Mo–F | 1.987 | 1 | 0.0022 | 0.0023 | 0.0025 | 0.0029 | 0.0037 | 0.0047 | 77% |
| Mo–F | 1.988 | 1 | 0.0020 | 0.0020 | 0.0022 | 0.0025 | 0.0031 | 0.0038 | 81% |
| Mo–F | 1.993 | 1 | 0.0020 | 0.0020 | 0.0022 | 0.0025 | 0.0032 | 0.0039 | 81% |
| Mo–F | 2.001 | 1 | 0.0020 | 0.0020 | 0.0022 | 0.0025 | 0.0032 | 0.0039 | 82% |
| Mo–F | 2.005 | 1 | 0.0020 | 0.0020 | 0.0022 | 0.0025 | 0.0032 | 0.0040 | 82% |
| Mo–F | 2.019 | 1 | 0.0023 | 0.0023 | 0.0026 | 0.0031 | 0.0040 | 0.0050 | 73% |
| Mo–F | 2.019 | 1 | 0.0021 | 0.0021 | 0.0023 | 0.0027 | 0.0034 | 0.0042 | 79% |
| Mo–F | 2.020 | 1 | 0.0023 | 0.0023 | 0.0026 | 0.0031 | 0.0040 | 0.0050 | 73% |
| Mo–F | 2.024 | 1 | 0.0021 | 0.0021 | 0.0024 | 0.0028 | 0.0035 | 0.0044 | 78% |
| Mo–F | 2.025 | 1 | 0.0023 | 0.0024 | 0.0027 | 0.0032 | 0.0042 | 0.0053 | 74% |
| Mo–F | 2.027 | 1 | 0.0022 | 0.0022 | 0.0024 | 0.0028 | 0.0036 | 0.0045 | 78% |
| Mo–F | 2.030 | 1 | 0.0022 | 0.0022 | 0.0024 | 0.0028 | 0.0036 | 0.0046 | 78% |
| Mo–F | 2.032 | 1 | 0.0024 | 0.0024 | 0.0027 | 0.0033 | 0.0043 | 0.0054 | 73% |
| Mo–F | 2.035 | 1 | 0.0022 | 0.0022 | 0.0025 | 0.0029 | 0.0037 | 0.0047 | 77% |
| Mo–F | 2.036 | 1 | 0.0022 | 0.0022 | 0.0025 | 0.0029 | 0.0037 | 0.0046 | 77% |
| Mo–F | 2.046 | 1 | 0.0026 | 0.0027 | 0.0032 | 0.0040 | 0.0053 | 0.0068 | 67% |
| Mo–F | 2.087 | 1 | 0.0028 | 0.0030 | 0.0037 | 0.0048 | 0.0065 | 0.0084 | 61% |

Where a shell is narrow, a measurement sees its thermal σ² and the static variance of its lengths added together. By kind, and split at any gap of over 0.2 Å, these are:

| Pair | Contacts in the primitive cell | Mean length (Å) | Static variance (Å²) | Thermal σ² at 20 K (Å²) | At 300 K | Range of lengths (Å) | Range of σ² at 300 K |
| --- | --- | --- | --- | --- | --- | --- | --- |
| F–F | 15 | 2.357 | 0.0002 | 0.0043 | 0.0065 | 2.335 to 2.382 | 0.0060 to 0.0071 |
| Co–F | 19 | 2.049 | 0.0035 | 0.0034 | 0.0065 | 1.979 to 2.203 | 0.0041 to 0.0135 |
| Mo–F | 33 | 1.983 | 0.0024 | 0.0021 | 0.0027 | 1.901 to 2.087 | 0.0021 to 0.0048 |

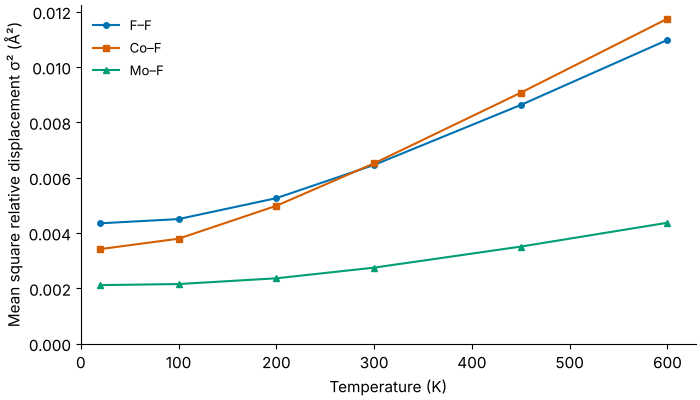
The mean σ² of each kind of near contact in F2. A stiff bond has a small value that rises slowly.

#### Pair distribution

Every pair within 13.5 Å adds a Gaussian of variance σ² at its distance. With ρᵢⱼ(r) the pairs of two elements per Å and per atom, each counted from both of its atoms, ρ the atoms per Å³ and w an element's weight, G(r) = Σ wᵢ·wⱼ·ρᵢⱼ(r)/(⟨w⟩²·r) − 4πr·ρ. Here ρ = 1/12.822. For X-rays w is taken as the atomic number, and for neutrons it is the natural element's scattering length in pymatgen's table. At 300 K, in 1/Å²:

| r (Å) | X-rays | neutrons |
| --- | --- | --- |
| 1.20 | −1.18 | −1.18 |
| 1.30 | −1.27 | −1.27 |
| 1.40 | −1.37 | −1.37 |
| 1.50 | −1.47 | −1.47 |
| 1.60 | −1.57 | −1.57 |
| 1.70 | −1.67 | −1.67 |
| 1.80 | −1.48 | −1.55 |
| 1.90 | 3.95 | 2.43 |
| 2.00 | 8.50 | 5.45 |
| 2.10 | 1.77 | 0.40 |
| 2.20 | −1.37 | −1.49 |
| 2.30 | −1.59 | −0.57 |
| 2.40 | −1.67 | −0.31 |
| 2.50 | −1.96 | −0.95 |
| 2.60 | −1.73 | −0.04 |
| 2.70 | −1.20 | 1.80 |
| 2.80 | −0.96 | 2.73 |
| 2.90 | −1.29 | 1.85 |
| 3.00 | −1.85 | 0.15 |
| 3.10 | −2.27 | −1.20 |
| 3.20 | −2.55 | −1.97 |
| 3.30 | −2.80 | −2.39 |
| 3.40 | −2.96 | −2.58 |
| 3.50 | −2.83 | −2.46 |
| 3.60 | −1.88 | −1.75 |
| 3.70 | 2.33 | 0.23 |
| 3.80 | 10.12 | 2.98 |
| 3.90 | 8.03 | 2.64 |
| 4.00 | 2.17 | 1.43 |
| 4.10 | 0.28 | 0.35 |
| 4.20 | −1.18 | −0.73 |
| 4.30 | −2.03 | −1.24 |
| 4.40 | −1.91 | −1.14 |
| 4.50 | −0.85 | −0.26 |
| 4.60 | 0.41 | 0.87 |
| 4.70 | 0.69 | 1.22 |
| 4.80 | −0.08 | 0.64 |
| 4.90 | −1.35 | −0.27 |
| 5.00 | −2.09 | −0.90 |
| 5.10 | −1.46 | −0.83 |
| 5.20 | 0.10 | −0.03 |
| 5.30 | 3.01 | 1.36 |
| 5.40 | 4.86 | 2.36 |
| 5.50 | 4.18 | 2.29 |
| 5.60 | 3.29 | 1.77 |
| 5.70 | 2.21 | 1.18 |
| 5.80 | 0.38 | 0.30 |
| 5.90 | −1.56 | −0.92 |
| 6.00 | −2.50 | −1.77 |
| 6.10 | −2.82 | −2.00 |
| 6.20 | −2.64 | −1.89 |
| 6.30 | −2.02 | −1.63 |
| 6.40 | −1.42 | −1.11 |
| 6.50 | −1.00 | −0.29 |
| 6.60 | −0.84 | 0.34 |
| 6.70 | −0.84 | 0.28 |
| 6.80 | −0.78 | −0.20 |
| 6.90 | −1.08 | −0.58 |
| 7.00 | −1.47 | −0.58 |
| 7.10 | −1.27 | −0.36 |
| 7.20 | −1.24 | −0.33 |
| 7.30 | −1.31 | −0.30 |
| 7.40 | −0.17 | 0.22 |
| 7.50 | 2.97 | 1.42 |
| 7.60 | 4.27 | 2.11 |
| 7.70 | 1.14 | 1.26 |
| 7.80 | −1.34 | 0.30 |
| 7.90 | −2.07 | −0.11 |
| 8.00 | −2.22 | −0.19 |

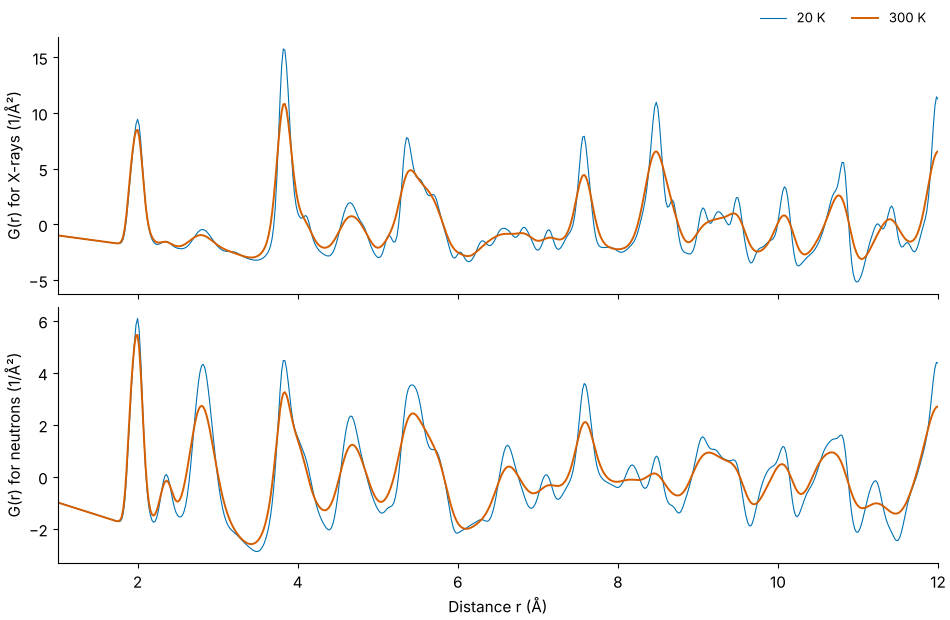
The reduced pair distribution function of F2 at 20 and 300 K, weighted for X-rays and for neutrons. The peaks' widths come from harmonic vibration alone, with no instrument's blur.

#### Kinetic energies and isotopes

An atom's kinetic energy K is half of its share of every mode's energy, and its mean force constant is its mass times its mean square angular frequency. K exceeds the classical 3kT/2 by an amount that, when hot, goes as the force constant over the mass, so among one element's sites the stiffest draws the heavy isotopes most. Modes too soft to count elsewhere are given their classical energy here. For a nominal isotope one unit heavier than the element's mean mass m, whether or not it has one, ln β = (K/kT − 3/2)/(m + 1), to first order in the mass. For the first site below at 300 K that is (48.676/25.852 − 1.5)/(19.00 + 1) = 19.14×10⁻³. Between two phases at equilibrium the difference of their 1000 ln β is the vibrational part of the fractionation, per thousand. In the heaviest elements the nucleus's size matters more.

| Element | Atoms | Nearest neighbour (Å) | K at 20 K (meV) | K at 300 K | K at 600 K | Force constant (N/m) | 1000 ln β at 300 K | At 600 K |
| --- | --- | --- | --- | --- | --- | --- | --- | --- |
| F | 1 | 2.025 | 31.721 | 48.676 | 82.814 | 162 | 19.14 | 5.09 |
| F | 1 | 1.901 | 29.828 | 48.298 | 82.691 | 159 | 18.41 | 4.97 |
| F | 1 | 1.920 | 28.707 | 47.504 | 82.228 | 144 | 16.88 | 4.52 |
| F | 1 | 1.978 | 29.100 | 47.487 | 82.181 | 142 | 16.85 | 4.47 |
| F | 1 | 1.926 | 28.200 | 47.333 | 82.133 | 141 | 16.55 | 4.43 |
| F | 1 | 1.908 | 29.465 | 48.070 | 82.556 | 155 | 17.97 | 4.84 |
| F | 1 | 1.982 | 27.961 | 47.083 | 81.982 | 137 | 16.06 | 4.28 |
| F | 1 | 1.901 | 29.861 | 48.273 | 82.674 | 159 | 18.36 | 4.95 |
| F | 1 | 1.972 | 29.364 | 47.614 | 82.252 | 145 | 17.09 | 4.54 |
| F | 1 | 1.918 | 28.986 | 47.636 | 82.300 | 147 | 17.13 | 4.59 |
| F | 1 | 1.981 | 28.821 | 47.402 | 82.137 | 141 | 16.68 | 4.43 |
| F | 1 | 2.005 | 30.777 | 48.519 | 82.777 | 161 | 18.84 | 5.05 |
| F | 1 | 1.979 | 28.496 | 47.277 | 82.088 | 140 | 16.44 | 4.38 |
| F | 1 | 1.981 | 29.681 | 47.703 | 82.286 | 146 | 17.26 | 4.57 |
| F | 1 | 1.984 | 29.477 | 47.605 | 82.234 | 144 | 17.07 | 4.52 |
| F | 1 | 1.926 | 28.071 | 47.268 | 82.099 | 140 | 16.42 | 4.39 |
| F | 1 | 1.986 | 29.523 | 47.605 | 82.232 | 144 | 17.07 | 4.52 |
| F | 1 | 1.975 | 29.068 | 47.515 | 82.199 | 143 | 16.90 | 4.49 |
| F | 1 | 1.987 | 29.387 | 47.535 | 82.195 | 143 | 16.94 | 4.49 |
| F | 1 | 2.020 | 31.792 | 48.590 | 82.771 | 161 | 18.98 | 5.04 |
| F | 1 | 2.046 | 27.905 | 47.412 | 82.135 | 141 | 16.70 | 4.43 |
| F | 1 | 2.019 | 31.828 | 48.566 | 82.755 | 160 | 18.93 | 5.03 |
| F | 1 | 1.906 | 28.819 | 48.218 | 82.631 | 157 | 18.26 | 4.91 |
| F | 1 | 2.032 | 31.480 | 48.556 | 82.749 | 160 | 18.91 | 5.02 |
| F | 1 | 1.909 | 29.425 | 48.037 | 82.536 | 154 | 17.91 | 4.82 |
| F | 1 | 2.001 | 31.523 | 48.791 | 82.923 | 166 | 19.37 | 5.19 |
| Co | 1 | 1.989 | 20.009 | 42.722 | 79.578 | 191 | 2.55 | 0.65 |
| Co | 1 | 1.979 | 17.890 | 42.081 | 79.252 | 160 | 2.13 | 0.55 |
| Co | 1 | 1.988 | 20.006 | 42.715 | 79.575 | 190 | 2.54 | 0.65 |
| Mo | 1 | 1.906 | 25.962 | 45.939 | 81.333 | 586 | 2.86 | 0.75 |
| Mo | 1 | 1.978 | 26.059 | 46.060 | 81.398 | 596 | 2.91 | 0.77 |
| Mo | 1 | 1.901 | 24.899 | 46.079 | 81.457 | 608 | 2.91 | 0.78 |
| Mo | 1 | 1.972 | 26.081 | 45.994 | 81.357 | 589 | 2.88 | 0.76 |
| Mo | 1 | 1.901 | 24.939 | 46.094 | 81.466 | 610 | 2.92 | 0.78 |

### Limits

As a test, six supercells were drawn from the harmonic phonons' own distribution of displacements, with zero-point motion. This is the rms force that the harmonic constants miss in them, as a share of the whole, at the first of 100, 300 and 600 K where it passes 40%. A large share need not shift an element's mean frequency much.

| T (K) | All atoms of F2 | F | Co | Mo |
| --- | --- | --- | --- | --- |
| 600 | 38% | 41% | 45% | 33% |

The motion is harmonic, so the peaks are symmetric. These values have no error bar of their own. The potential has no spins, so magnetic order, its heat capacity and its coupling to the lattice are left out. For Co in F2 45% of the rms force isn't harmonic at 600 K, so that element's motion is rough from there. No separate long-range electric term is added to the phonons, so the splitting of longitudinal from transverse optical modes is missing at Γ and rough near it. A shell ends at the widest gap in its distances that begins within 1.35 times the shortest. For loose contacts a small change of structure can move that end far, so their counts and means can't be compared between polymorphs. The F–F contacts stop at 2.382 Å, and the next is at 2.491 Å.
